# Simulated properties of YScAl16Hg2O28, polymorph S17

The nominal charges in YScAl16Hg2O28 are Y +3, Sc +3, Al +3, Hg +1 and O -2. A structure search gave the polymorphs and their orderings their names. “The learned potential” is the interatomic potential of that search. Our DFT code, like VASP, is a plane-wave DFT code. These logs supplement a report on the compound, whose other calculations supply the inputs that aren't derived here.

S17, an ordered state, as relaxed in r²SCAN+rVV10 with no U, in fractional coordinates:
P1; a 7.270, b 7.417, c 9.525, α 95.2, β 99.9, γ 98.5
Y 0.483 0.047 0.458
Sc 0.925 0.985 0.412
Al 0.296 0.367 0.919
Al 0.490 0.779 0.167
Al 0.900 0.236 0.701
Al 0.849 0.912 0.111
Al 0.028 0.631 0.888
Al 0.229 0.039 0.124
Al 0.595 0.458 0.698
Al 0.612 0.169 0.155
Al 0.743 0.846 0.701
Al 0.995 0.296 0.135
Al 0.428 0.755 0.892
Al 0.406 0.431 0.327
Al 0.572 0.139 0.881
Al 0.722 0.532 0.124
Al 0.179 0.977 0.714
Al 0.114 0.670 0.174
Hg 0.860 0.543 0.447
Hg 0.195 0.542 0.586
O 0.167 0.231 0.031
O 0.334 0.170 0.799
O 0.560 0.586 0.254
O 0.949 0.016 0.738
O 0.913 0.738 0.246
O 0.838 0.200 0.513
O 0.776 0.110 0.022
O 0.932 0.503 0.035
O 0.070 0.410 0.801
O 0.309 0.853 0.255
O 0.679 0.257 0.747
O 0.679 0.975 0.252
O 0.489 0.407 0.513
O 0.544 0.339 0.015
O 0.645 0.731 0.032
O 0.799 0.636 0.755
O 0.038 0.088 0.233
O 0.427 0.531 0.791
O 0.429 0.203 0.261
O 0.674 0.847 0.516
O 0.291 0.618 0.019
O 0.427 0.976 0.033
O 0.559 0.906 0.786
O 0.802 0.353 0.232
O 0.192 0.776 0.794
O 0.178 0.476 0.264
O 0.193 0.979 0.531
O 0.040 0.839 0.027
Y has 5 O at 2.22–2.60 Å (uncounted ones from 2.67); Sc has 6 O at 2.03–2.37 Å; Al has 4 to 6 O at 1.72–2.16 Å; Hg has 4 O at 2.32–2.68 Å.
By those neighbours, no two Y share an anion; no two Sc share an anion; the Al polyhedra share corners, edges and faces with one another and form a three-dimensional network; no two Hg share an anion. All the bonds between cations and anions together form a three-dimensional network.

A calculation below may use another cell or other axes, or relax the structure again.

## Charges and bonding of YScAl16Hg2O28 in polymorph S17

It is one ordered structure, in space group P1.

Bader's analysis divides space at the surfaces across which the electron density has no gradient, so that each nucleus has a basin. The basins were found in the density of all electrons, rebuilt from the projector-augmented waves, with the weights of Yu and Trinkle in critic2. The smooth valence density was then added up in them, since a grid can't resolve the cusps at the nuclei.

The cell has 48 atoms, and these vectors in Å, which fix the axes x, y and z and all fractional coordinates: a₁ = (7.2695, -0.0024, -0.0108); a₂ = (-1.0890, 7.3367, -0.0007); a₃ = (-1.6286, -1.1210, 9.3174). The density is that of r²SCAN+rVV10 in VASP at 600 eV, on a 3×3×2 mesh of k-points, and is tabulated on a grid of 128×128×160 points.

```
       N       E                     dE             d eps       ncg     rms          rms(c)
DAV:   1    -0.550560596741E+03   -0.55056E+03   -0.11162E+01  5344   0.167E+01    0.615E+00
DAV:   2    -0.550439202017E+03    0.12139E+00   -0.67177E-01  6848   0.515E+00    0.537E+00
DAV:   3    -0.550424560284E+03    0.14642E-01   -0.14128E-01  6760   0.189E+00    0.261E+00
DAV:   4    -0.550424002363E+03    0.55792E-03   -0.29487E-02  6760   0.102E+00    0.715E-01
DAV:   5    -0.550423027427E+03    0.97494E-03   -0.58110E-03  6728   0.389E-01    0.207E-01
DAV:   6    -0.550423001850E+03    0.25577E-04   -0.51253E-04  6424   0.130E-01    0.139E-01
DAV:   7    -0.550422964152E+03    0.37698E-04   -0.63364E-05  3856   0.592E-02    0.383E-02
DAV:   8    -0.550422966919E+03   -0.27673E-05   -0.20534E-05  2944   0.354E-02
   1 F= -.55042297E+03 E0= -.55042297E+03  d E =-.466430E-74
```

This is critic2's table, with the atoms in order of atomic number. Volumes are in bohr³, each of 0.14818 Å³. The last column has the valence electrons in each basin, and the columns cp, ncp and mult, which label the sites, aren't used. Nor are Pop and Lap, the sums of the whole density and its Laplacian, which the cusps spoil.

```
* Integrated atomic properties
# Integrable properties 1 to 4
# Id   cp   ncp   Name  Z   mult     Volume            Pop             Lap          electrons
  1    1    1      O    8   --   9.07300816E+01  9.67360494E+00 -1.09243215E-01  7.65192852E+00
  2    2    2      O    8   --   9.19333088E+01  9.71348563E+00  3.72346112E-01  7.65611841E+00
  3    3    3      O    8   --   8.90211284E+01  9.66335186E+00  3.24421253E-02  7.62737545E+00
  4    4    4      O    8   --   9.87158184E+01  9.72150165E+00 -1.49127285E-01  7.67319312E+00
  5    5    5      O    8   --   8.16235034E+01  9.60131070E+00 -1.02210173E-01  7.59591733E+00
  6    6    6      O    8   --   9.88522420E+01  9.48641943E+00  2.49790541E-02  7.47536439E+00
  7    7    7      O    8   --   8.65346273E+01  9.69742447E+00  5.74999174E-02  7.67626592E+00
  8    8    8      O    8   --   8.50120897E+01  9.68718648E+00 -3.94035777E-01  7.67899321E+00
  9    9    9      O    8   --   8.82422112E+01  9.66118642E+00 -1.17299468E-02  7.62662112E+00
  10   10   10     O    8   --   8.96673358E+01  9.65860768E+00 -2.80776681E-01  7.63795783E+00
  11   11   11     O    8   --   9.64907855E+01  9.71203428E+00 -3.32041360E-01  7.67434020E+00
  12   12   12     O    8   --   7.79586586E+01  9.64721645E+00 -2.79799953E-02  7.61402047E+00
  13   13   13     O    8   --   1.09234818E+02  9.61317562E+00 -1.01074212E-01  7.58047384E+00
  14   14   14     O    8   --   8.38757726E+01  9.68329500E+00 -3.55135131E-02  7.67507909E+00
  15   15   15     O    8   --   8.17451563E+01  9.70305020E+00 -3.39247491E-01  7.68165703E+00
  16   16   16     O    8   --   1.00259492E+02  9.69767538E+00 -4.59821076E-01  7.66454809E+00
  17   17   17     O    8   --   8.92991776E+01  9.63516734E+00  9.96753923E-02  7.61184589E+00
  18   18   18     O    8   --   8.46987347E+01  9.59597620E+00  1.14867771E-01  7.56980425E+00
  19   19   19     O    8   --   8.55027547E+01  9.73001091E+00 -1.86745941E-01  7.63422985E+00
  20   20   20     O    8   --   1.05133779E+02  9.49439297E+00  2.09086720E-01  7.50368169E+00
  21   21   21     O    8   --   8.06473257E+01  9.77221286E+00 -2.58356977E-03  7.68584540E+00
  22   22   22     O    8   --   7.92755486E+01  9.71513169E+00 -1.74030772E-01  7.68931270E+00
  23   23   23     O    8   --   9.71799880E+01  9.71121667E+00  2.81025925E-01  7.67400074E+00
  24   24   24     O    8   --   7.91477032E+01  9.62016123E+00 -2.32924443E-01  7.57983320E+00
  25   25   25     O    8   --   8.57954707E+01  9.65462386E+00  6.07816625E-02  7.62682976E+00
  26   26   26     O    8   --   9.73001594E+01  9.72153342E+00  8.60806714E-01  7.65139046E+00
  27   27   27     O    8   --   1.18609498E+02  9.54141899E+00 -8.65734191E-01  7.52869025E+00
  28   28   28     O    8   --   8.62407033E+01  9.70180608E+00 -3.19011494E-01  7.67577255E+00
  29   29   29     Al   13  --   2.27674985E+01  1.09340943E+01  2.86323889E-01  4.78660041E-01
  30   30   30     Al   13  --   2.15224663E+01  1.04457631E+01  3.73307416E-01  4.99546224E-01
  31   31   31     Al   13  --   2.40902154E+01  1.06472939E+01  8.96711618E-01  5.23487772E-01
  32   32   32     Al   13  --   2.18397257E+01  1.04837783E+01  1.65469287E-01  4.97192213E-01
  33   33   33     Al   13  --   2.28276629E+01  1.04077264E+01  1.45150223E-01  4.73447976E-01
  34   34   34     Al   13  --   2.22565196E+01  1.05418195E+01  3.15445624E-01  4.88853180E-01
  35   35   35     Al   13  --   2.45199525E+01  1.04001967E+01 -1.71056412E-01  5.16041635E-01
  36   36   36     Al   13  --   2.11088791E+01  1.03326849E+01  1.92482143E-02  4.97660176E-01
  37   37   37     Al   13  --   2.46059711E+01  1.05821066E+01  2.18935954E-01  5.28902132E-01
  38   38   38     Al   13  --   2.22260977E+01  1.03347236E+01  4.82225679E-01  4.87130334E-01
  39   39   39     Al   13  --   2.15298045E+01  1.03420500E+01  8.61900904E-02  4.83028912E-01
  40   40   40     Al   13  --   2.53893256E+01  1.04907515E+01  1.29506257E-01  5.13162918E-01
  41   41   41     Al   13  --   2.20866971E+01  1.06071783E+01 -2.60941288E-01  4.86472655E-01
  42   42   42     Al   13  --   2.18553763E+01  1.04091728E+01  3.45140755E-01  4.88841590E-01
  43   43   43     Al   13  --   2.40700952E+01  1.05745005E+01 -1.02576942E+00  5.22435437E-01
  44   44   44     Al   13  --   2.21405280E+01  1.03734004E+01  1.93584629E-01  4.96955590E-01
  45   45   45     Sc   21  --   6.08965575E+01  1.91361147E+01 -5.76968591E-01  8.87716023E+00
  46   46   46     Y    39  --   9.19404782E+01  3.63208108E+01  1.11127592E-01  8.71677931E+00
  47   47   47     Hg   80  --   1.38299039E+02  7.43825969E+01  1.90223933E-01  1.93635049E+01
  48   48   48     Hg   80  --   1.57647183E+02  7.73072012E+01  8.64642948E-02  1.94396449E+01
------------------------------------------------------------------------------------------------
  Sum                            3.35234795E+03  6.45568143E+02 -1.04570935E-11  2.77999999E+02
```

critic2 took 12.3 s, reading the grids included, with 16 threads (AMD EPYC).

The basins hold 278.000 of the cell's 278 valence electrons, and fill 496.77 of its 496.77 Å³. An atom's charge is the valence count that the calculation gives it, less the electrons N in its basin. Its radius is that of a sphere of the basin's volume.

| Site | Atoms | Fractional position | Valence | N | Charge (e) | Volume (Å³) | Radius (Å) |
| --- | --- | --- | --- | --- | --- | --- | --- |
| Y | 1 | 0.483 0.047 0.458 | 11 | 8.717 | +2.283 | 13.62 | 1.48 |
| Sc | 1 | 0.925 0.985 0.412 | 11 | 8.877 | +2.123 | 9.02 | 1.29 |
| Al1 | 1 | 0.296 0.367 0.919 | 3 | 0.479 | +2.521 | 3.37 | 0.93 |
| Al2 | 1 | 0.490 0.779 0.167 | 3 | 0.499 | +2.501 | 3.19 | 0.91 |
| Al3 | 1 | 0.900 0.236 0.701 | 3 | 0.523 | +2.477 | 3.57 | 0.95 |
| Al4 | 1 | 0.849 0.912 0.111 | 3 | 0.497 | +2.503 | 3.24 | 0.92 |
| Al5 | 1 | 0.028 0.631 0.888 | 3 | 0.473 | +2.527 | 3.38 | 0.93 |
| Al6 | 1 | 0.229 0.039 0.124 | 3 | 0.489 | +2.511 | 3.30 | 0.92 |
| Al7 | 1 | 0.595 0.458 0.698 | 3 | 0.516 | +2.484 | 3.63 | 0.95 |
| Al8 | 1 | 0.612 0.169 0.155 | 3 | 0.498 | +2.502 | 3.13 | 0.91 |
| Al9 | 1 | 0.743 0.846 0.701 | 3 | 0.529 | +2.471 | 3.65 | 0.95 |
| Al10 | 1 | 0.995 0.296 0.135 | 3 | 0.487 | +2.513 | 3.29 | 0.92 |
| Al11 | 1 | 0.428 0.755 0.892 | 3 | 0.483 | +2.517 | 3.19 | 0.91 |
| Al12 | 1 | 0.406 0.431 0.327 | 3 | 0.513 | +2.487 | 3.76 | 0.96 |
| Al13 | 1 | 0.572 0.139 0.881 | 3 | 0.486 | +2.514 | 3.27 | 0.92 |
| Al14 | 1 | 0.722 0.532 0.124 | 3 | 0.489 | +2.511 | 3.24 | 0.92 |
| Al15 | 1 | 0.179 0.977 0.714 | 3 | 0.522 | +2.478 | 3.57 | 0.95 |
| Al16 | 1 | 0.114 0.670 0.174 | 3 | 0.497 | +2.503 | 3.28 | 0.92 |
| Hg1 | 1 | 0.860 0.543 0.447 | 20 | 19.363 | +0.637 | 20.49 | 1.70 |
| Hg2 | 1 | 0.195 0.542 0.586 | 20 | 19.440 | +0.560 | 23.36 | 1.77 |
| O1 | 1 | 0.167 0.231 0.031 | 6 | 7.652 | -1.652 | 13.44 | 1.48 |
| O2 | 1 | 0.334 0.170 0.799 | 6 | 7.656 | -1.656 | 13.62 | 1.48 |
| O3 | 1 | 0.560 0.586 0.254 | 6 | 7.627 | -1.627 | 13.19 | 1.47 |
| O4 | 1 | 0.949 0.016 0.738 | 6 | 7.673 | -1.673 | 14.63 | 1.52 |
| O5 | 1 | 0.913 0.738 0.246 | 6 | 7.596 | -1.596 | 12.10 | 1.42 |
| O6 | 1 | 0.838 0.200 0.513 | 6 | 7.475 | -1.475 | 14.65 | 1.52 |
| O7 | 1 | 0.776 0.110 0.022 | 6 | 7.676 | -1.676 | 12.82 | 1.45 |
| O8 | 1 | 0.932 0.503 0.035 | 6 | 7.679 | -1.679 | 12.60 | 1.44 |
| O9 | 1 | 0.070 0.410 0.801 | 6 | 7.627 | -1.627 | 13.08 | 1.46 |
| O10 | 1 | 0.309 0.853 0.255 | 6 | 7.638 | -1.638 | 13.29 | 1.47 |
| O11 | 1 | 0.679 0.257 0.747 | 6 | 7.674 | -1.674 | 14.30 | 1.51 |
| O12 | 1 | 0.679 0.975 0.252 | 6 | 7.614 | -1.614 | 11.55 | 1.40 |
| O13 | 1 | 0.489 0.407 0.513 | 6 | 7.580 | -1.580 | 16.19 | 1.57 |
| O14 | 1 | 0.544 0.339 0.015 | 6 | 7.675 | -1.675 | 12.43 | 1.44 |
| O15 | 1 | 0.645 0.731 0.032 | 6 | 7.682 | -1.682 | 12.11 | 1.42 |
| O16 | 1 | 0.799 0.636 0.755 | 6 | 7.665 | -1.665 | 14.86 | 1.53 |
| O17 | 1 | 0.038 0.088 0.233 | 6 | 7.612 | -1.612 | 13.23 | 1.47 |
| O18 | 1 | 0.427 0.531 0.791 | 6 | 7.570 | -1.570 | 12.55 | 1.44 |
| O19 | 1 | 0.429 0.203 0.261 | 6 | 7.634 | -1.634 | 12.67 | 1.45 |
| O20 | 1 | 0.674 0.847 0.516 | 6 | 7.504 | -1.504 | 15.58 | 1.55 |
| O21 | 1 | 0.291 0.618 0.019 | 6 | 7.686 | -1.686 | 11.95 | 1.42 |
| O22 | 1 | 0.427 0.976 0.033 | 6 | 7.689 | -1.689 | 11.75 | 1.41 |
| O23 | 1 | 0.559 0.906 0.786 | 6 | 7.674 | -1.674 | 14.40 | 1.51 |
| O24 | 1 | 0.802 0.353 0.232 | 6 | 7.580 | -1.580 | 11.73 | 1.41 |
| O25 | 1 | 0.192 0.776 0.794 | 6 | 7.627 | -1.627 | 12.71 | 1.45 |
| O26 | 1 | 0.178 0.476 0.264 | 6 | 7.651 | -1.651 | 14.42 | 1.51 |
| O27 | 1 | 0.193 0.979 0.531 | 6 | 7.529 | -1.529 | 17.58 | 1.61 |
| O28 | 1 | 0.040 0.839 0.027 | 6 | 7.676 | -1.676 | 12.78 | 1.45 |

For an error bar the charges were found again in r²SCAN with lighter settings: 500 eV, a 2×2×2 mesh, a grid of 100×108×144 points and no rVV10.

```
* Integrated atomic properties
# Integrable properties 1 to 4
# Id   cp   ncp   Name  Z   mult     Volume            Pop             Lap          electrons
  1    1    1      O    8   --   9.08540295E+01  9.67626588E+00  2.85020856E-01  7.65264089E+00
  2    2    2      O    8   --   9.16985837E+01  9.66499217E+00 -5.43371902E-01  7.65355337E+00
  3    3    3      O    8   --   8.88346465E+01  9.65785896E+00  6.67199692E-01  7.62504689E+00
  4    4    4      O    8   --   9.82583747E+01  9.71521435E+00 -4.42491923E-01  7.66795795E+00
  5    5    5      O    8   --   8.16067807E+01  9.57975952E+00 -5.22390921E-01  7.59620760E+00
  6    6    6      O    8   --   9.90027092E+01  9.50459715E+00  5.04377510E-01  7.47525831E+00
  7    7    7      O    8   --   8.63918870E+01  9.68795357E+00  1.94952300E-01  7.67401420E+00
  8    8    8      O    8   --   8.50077516E+01  9.71850157E+00  5.53401534E-02  7.67859675E+00
  9    9    9      O    8   --   8.80561923E+01  9.67179903E+00  4.14570736E-02  7.62409646E+00
  10   10   10     O    8   --   8.95214735E+01  9.70255241E+00  2.01311344E-01  7.63679863E+00
  11   11   11     O    8   --   9.64426089E+01  9.71214530E+00 -2.99390157E-02  7.67234280E+00
  12   12   12     O    8   --   7.78593392E+01  9.63983922E+00  8.53384035E-01  7.61281729E+00
  13   13   13     O    8   --   1.09324638E+02  9.78301533E+00  7.03413520E-01  7.57982525E+00
  14   14   14     O    8   --   8.38252059E+01  9.66249216E+00  1.68813854E-01  7.67398149E+00
  15   15   15     O    8   --   8.16044389E+01  9.67884361E+00  4.53078122E-01  7.67925769E+00
  16   16   16     O    8   --   1.00059335E+02  9.71904252E+00 -2.78661112E-01  7.66174030E+00
  17   17   17     O    8   --   8.91106150E+01  9.60485632E+00  3.02523503E-01  7.61080574E+00
  18   18   18     O    8   --   8.45999832E+01  9.60107567E+00 -7.31353078E-02  7.56880672E+00
  19   19   19     O    8   --   8.54050996E+01  9.70645022E+00  2.23296343E-01  7.63263753E+00
  20   20   20     O    8   --   1.05365311E+02  9.46659591E+00  2.36906951E-01  7.50461779E+00
  21   21   21     O    8   --   8.04914078E+01  9.72885477E+00  1.95395680E-01  7.68270844E+00
  22   22   22     O    8   --   7.92538849E+01  9.67438840E+00  1.14417832E-01  7.68830697E+00
  23   23   23     O    8   --   9.71157812E+01  9.79657296E+00  1.14378711E-01  7.67298570E+00
  24   24   24     O    8   --   7.91327534E+01  9.62389784E+00  1.86577691E-01  7.58025114E+00
  25   25   25     O    8   --   8.56625095E+01  9.66172830E+00  1.42290250E-01  7.62495317E+00
  26   26   26     O    8   --   9.72195880E+01  9.69331340E+00 -1.77883838E-01  7.65040754E+00
  27   27   27     O    8   --   1.18630229E+02  9.50764785E+00  1.99594062E-02  7.52925012E+00
  28   28   28     O    8   --   8.62836231E+01  9.74185749E+00  5.35944880E-02  7.67574333E+00
  29   29   29     Al   13  --   2.28635514E+01  1.01564659E+01  3.86719507E-02  4.80706450E-01
  30   30   30     Al   13  --   2.15865005E+01  1.12975495E+01 -9.66129025E-01  5.01312292E-01
  31   31   31     Al   13  --   2.42869518E+01  1.04982330E+01  2.39327163E-01  5.27453677E-01
  32   32   32     Al   13  --   2.18288338E+01  1.04487650E+01 -6.44690136E-03  4.97857404E-01
  33   33   33     Al   13  --   2.30342757E+01  1.06272280E+01 -4.51970681E-02  4.77095851E-01
  34   34   34     Al   13  --   2.22605242E+01  1.06291215E+01 -8.01322947E-01  4.89479591E-01
  35   35   35     Al   13  --   2.46720231E+01  1.01458034E+01  4.58211005E-02  5.19175065E-01
  36   36   36     Al   13  --   2.11860402E+01  1.04951569E+01 -6.98514306E-01  4.99596735E-01
  37   37   37     Al   13  --   2.48185238E+01  1.03271220E+01  7.38920484E-01  5.33030265E-01
  38   38   38     Al   13  --   2.22262555E+01  1.02420801E+01 -1.06606213E-01  4.87679869E-01
  39   39   39     Al   13  --   2.16807262E+01  1.02203500E+01  4.99110854E-02  4.86049062E-01
  40   40   40     Al   13  --   2.55563642E+01  1.02582271E+01 -2.49672395E-02  5.16092047E-01
  41   41   41     Al   13  --   2.23260343E+01  1.07566671E+01  1.60005588E-01  4.90579739E-01
  42   42   42     Al   13  --   2.18946706E+01  1.02923872E+01 -4.56626270E-01  4.90043025E-01
  43   43   43     Al   13  --   2.43334477E+01  1.04652514E+01  5.42303108E-01  5.27280609E-01
  44   44   44     Al   13  --   2.21568549E+01  1.03766697E+01  2.30659831E-01  4.98288886E-01
  45   45   45     Sc   21  --   6.10529084E+01  1.79733538E+01 -3.65812034E-01  8.87615607E+00
  46   46   46     Y    39  --   9.18966198E+01  3.73063224E+01 -2.12686784E+00  8.71587333E+00
  47   47   47     Hg   80  --   1.38340489E+02  7.50819950E+01  1.68746437E-01  1.93620793E+01
  48   48   48     Hg   80  --   1.57727570E+02  7.23933549E+01 -2.65692195E-01  1.94385586E+01
------------------------------------------------------------------------------------------------
  Sum                            3.35234795E+03  6.40574216E+02  6.83675339E-13  2.77999998E+02
```

critic2 took 5.5 s, reading the grids included, with 16 threads (AMD EPYC).

Then they were found with those settings in the hybrid HSE06.

```
       N       E                     dE             d eps       ncg     rms          rms(c)
DAV:   1    -0.422597792124E+03   -0.42260E+03   -0.51916E+00  3348   0.106E+01    0.151E+01
DAV:   2    -0.422653140395E+03   -0.55348E-01   -0.57431E-01  4680   0.401E+00    0.210E+01
DAV:   3    -0.422636863381E+03    0.16277E-01   -0.64654E-02  4268   0.148E+00    0.169E+01
DAV:   4    -0.422631725491E+03    0.51379E-02   -0.16922E-02  4152   0.638E-01    0.129E+01
DAV:   5    -0.422629222103E+03    0.25034E-02   -0.17386E-03  1608   0.331E-01    0.972E+00
DAV:   6    -0.422627874960E+03    0.13471E-02   -0.35970E-03  2188   0.354E-01    0.729E+00
DAV:   7    -0.422627154592E+03    0.72037E-03   -0.10146E-03  1460   0.335E-01    0.546E+00
DAV:   8    -0.422626818881E+03    0.33571E-03   -0.18052E-03  1608   0.321E-01    0.408E+00
DAV:   9    -0.422626636098E+03    0.18278E-03   -0.89881E-04  1384   0.337E-01    0.305E+00
DAV:  10    -0.422626569762E+03    0.66336E-04   -0.10630E-03  1384   0.290E-01    0.228E+00
DAV:  11    -0.422626552927E+03    0.16835E-04   -0.77709E-04  1320   0.332E-01    0.170E+00
DAV:  12    -0.422626570130E+03   -0.17203E-04   -0.76010E-04  1304   0.264E-01    0.127E+00
DAV:  13    -0.422626603450E+03   -0.33320E-04   -0.65267E-04  1304   0.305E-01    0.939E-01
DAV:  14    -0.422626646086E+03   -0.42637E-04   -0.61436E-04  1312   0.232E-01
   1 F= -.42262665E+03 E0= -.42262665E+03  d E =-.254330E-35
```

```
* Integrated atomic properties
# Integrable properties 1 to 4
# Id   cp   ncp   Name  Z   mult     Volume            Pop             Lap          electrons
  1    1    1      O    8   --   9.07844551E+01  9.67012448E+00  2.74623981E-01  7.64631007E+00
  2    2    2      O    8   --   9.16372226E+01  9.65930958E+00 -5.32844493E-01  7.64813894E+00
  3    3    3      O    8   --   8.88212497E+01  9.65554441E+00  6.40318854E-01  7.62279984E+00
  4    4    4      O    8   --   9.81197238E+01  9.70864500E+00 -4.56067876E-01  7.66193279E+00
  5    5    5      O    8   --   8.17046543E+01  9.58390734E+00 -5.01436541E-01  7.60035373E+00
  6    6    6      O    8   --   9.94499077E+01  9.52492067E+00  3.88179927E-01  7.49582703E+00
  7    7    7      O    8   --   8.63322427E+01  9.68240203E+00  1.98180645E-01  7.66824342E+00
  8    8    8      O    8   --   8.49533511E+01  9.71237691E+00  8.01136631E-02  7.67228796E+00
  9    9    9      O    8   --   8.80241027E+01  9.66903954E+00  4.93199737E-02  7.62156641E+00
  10   10   10     O    8   --   8.95245020E+01  9.70094107E+00  2.25621593E-01  7.63525893E+00
  11   11   11     O    8   --   9.63442777E+01  9.70566899E+00 -4.88802478E-02  7.66627749E+00
  12   12   12     O    8   --   7.78721918E+01  9.64261156E+00  7.88671565E-01  7.61549149E+00
  13   13   13     O    8   --   1.09750817E+02  9.78969010E+00  5.81675985E-01  7.58723845E+00
  14   14   14     O    8   --   8.37414590E+01  9.65624909E+00  1.65197438E-01  7.66746593E+00
  15   15   15     O    8   --   8.15293043E+01  9.67251934E+00  4.14230571E-01  7.67271757E+00
  16   16   16     O    8   --   1.00005328E+02  9.71433189E+00 -2.21162221E-01  7.65747524E+00
  17   17   17     O    8   --   8.91907876E+01  9.60764071E+00  2.65925712E-01  7.61353203E+00
  18   18   18     O    8   --   8.47022995E+01  9.60199497E+00 -6.78028234E-02  7.56991482E+00
  19   19   19     O    8   --   8.53549512E+01  9.70470387E+00  2.03630280E-01  7.63098767E+00
  20   20   20     O    8   --   1.05891342E+02  9.48319103E+00  2.54197885E-01  7.52171217E+00
  21   21   21     O    8   --   8.04102126E+01  9.72329828E+00  1.69170271E-01  7.67683241E+00
  22   22   22     O    8   --   7.91812384E+01  9.66858034E+00  1.23839761E-01  7.68217165E+00
  23   23   23     O    8   --   9.71245201E+01  9.79140426E+00  2.10027354E-01  7.66815606E+00
  24   24   24     O    8   --   7.91755944E+01  9.62376532E+00  1.85437789E-01  7.58016877E+00
  25   25   25     O    8   --   8.56418426E+01  9.65946211E+00  1.45379171E-01  7.62291405E+00
  26   26   26     O    8   --   9.71990018E+01  9.69029829E+00 -1.41945086E-01  7.64754803E+00
  27   27   27     O    8   --   1.19112919E+02  9.52373104E+00 -1.81371520E-01  7.54599897E+00
  28   28   28     O    8   --   8.62232466E+01  9.73614686E+00  9.15449061E-02  7.66985092E+00
  29   29   29     Al   13  --   2.29937434E+01  1.01677313E+01  3.81735761E-02  4.91431294E-01
  30   30   30     Al   13  --   2.16831591E+01  1.13085329E+01 -9.49203439E-01  5.11772150E-01
  31   31   31     Al   13  --   2.44041292E+01  1.05080583E+01  2.43032690E-01  5.36993453E-01
  32   32   32     Al   13  --   2.19311023E+01  1.04600988E+01 -4.34005569E-02  5.08680819E-01
  33   33   33     Al   13  --   2.31608373E+01  1.06384084E+01 -6.02744134E-02  4.87771203E-01
  34   34   34     Al   13  --   2.23763775E+01  1.06403868E+01 -7.89953770E-01  5.00214620E-01
  35   35   35     Al   13  --   2.48044223E+01  1.01558528E+01  4.45423795E-02  5.28917261E-01
  36   36   36     Al   13  --   2.12824294E+01  1.05064092E+01 -6.74267811E-01  5.10330652E-01
  37   37   37     Al   13  --   2.49711201E+01  1.03375183E+01  7.33081529E-01  5.43143748E-01
  38   38   38     Al   13  --   2.23412083E+01  1.02534329E+01 -9.06673435E-02  4.98516595E-01
  39   39   39     Al   13  --   2.17842122E+01  1.02316457E+01  4.93733632E-02  4.96818804E-01
  40   40   40     Al   13  --   2.56883926E+01  1.02682087E+01 -2.47601583E-02  5.25713100E-01
  41   41   41     Al   13  --   2.24367086E+01  1.07677164E+01  1.49662896E-01  5.01125185E-01
  42   42   42     Al   13  --   2.20047217E+01  1.03037048E+01 -4.56903705E-01  5.00805523E-01
  43   43   43     Al   13  --   2.44595773E+01  1.04753519E+01  5.46383516E-01  5.37076407E-01
  44   44   44     Al   13  --   2.22561797E+01  1.03873327E+01  2.23806196E-01  5.08494376E-01
  45   45   45     Sc   21  --   6.04771879E+01  1.79216968E+01 -2.94301117E-01  8.82473199E+00
  46   46   46     Y    39  --   9.13617278E+01  3.72744025E+01 -1.92303462E+00  8.68484036E+00
  47   47   47     Hg   80  --   1.37487268E+02  7.50483128E+01  8.75358218E-02  1.93296203E+01
  48   48   48     Hg   80  --   1.56640697E+02  7.23569169E+01 -1.12601550E-01  1.94038272E+01
------------------------------------------------------------------------------------------------
  Sum                            3.35234795E+03  6.40574218E+02 -6.61128097E-12  2.77999998E+02
```

The error bar is the root of the sum of the squares of the two changes in each element's mean. It covers the settings and the choice between these two functionals, and not the choice of how to divide space.

| Element | First run (e) | Lighter settings (e) | HSE06 (e) | ± |
| --- | --- | --- | --- | --- |
| Y | +2.283 | +2.284 | +2.315 | 0.031 |
| Sc | +2.123 | +2.124 | +2.175 | 0.052 |
| Al | +2.501 | +2.499 | +2.488 | 0.011 |
| Hg | +0.598 | +0.600 | +0.633 | 0.034 |
| O | -1.629 | -1.628 | -1.627 | 0.001 |

Hirshfeld's rule divides space otherwise. It shares the density at each point among the atoms in proportion to their free, neutral densities, and usually gives smaller charges. Here it was applied to the smooth valence density of the first run.

```
* Integrated atomic properties
# Integrable properties 1 to 4
# Id   cp   ncp   Name  Z   mult     Volume            Pop             Lap          electrons
  1    1    1      O    8   --   4.92900221E+01  8.33314133E+00 -3.17105071E+00  6.29184939E+00
  2    2    2      O    8   --   4.91980933E+01  8.36890334E+00 -3.15785746E+00  6.28971165E+00
  3    3    3      O    8   --   4.85154974E+01  8.33080955E+00 -3.14146308E+00  6.27579327E+00
  4    4    4      O    8   --   5.00612903E+01  8.31530922E+00 -3.21899789E+00  6.24341391E+00
  5    5    5      O    8   --   4.69978264E+01  8.30917903E+00 -3.16582446E+00  6.29346840E+00
  6    6    6      O    8   --   5.54790310E+01  8.39630364E+00 -2.67256812E+00  6.37766818E+00
  7    7    7      O    8   --   4.71268800E+01  8.28382986E+00 -3.37746347E+00  6.24854419E+00
  8    8    8      O    8   --   4.66280073E+01  8.27537117E+00 -3.37312166E+00  6.25300373E+00
  9    9    9      O    8   --   4.81465617E+01  8.34135187E+00 -3.11755930E+00  6.28797168E+00
  10   10   10     O    8   --   4.88685015E+01  8.31206548E+00 -3.25209588E+00  6.27747783E+00
  11   11   11     O    8   --   4.88603507E+01  8.30938303E+00 -3.26076475E+00  6.24860115E+00
  12   12   12     O    8   --   4.50696147E+01  8.31702706E+00 -3.29362720E+00  6.27299636E+00
  13   13   13     O    8   --   5.57851322E+01  8.36668343E+00 -2.91488798E+00  6.31978088E+00
  14   14   14     O    8   --   4.58845589E+01  8.27195386E+00 -3.40743295E+00  6.24953826E+00
  15   15   15     O    8   --   4.53781018E+01  8.27426438E+00 -3.40004788E+00  6.23625668E+00
  16   16   16     O    8   --   5.13329625E+01  8.32466350E+00 -3.18287713E+00  6.27309484E+00
  17   17   17     O    8   --   4.89604473E+01  8.31836597E+00 -3.22135183E+00  6.28463335E+00
  18   18   18     O    8   --   4.72865903E+01  8.31575486E+00 -3.06888074E+00  6.27192203E+00
  19   19   19     O    8   --   4.65235598E+01  8.38108951E+00 -3.31320950E+00  6.26927209E+00
  20   20   20     O    8   --   5.72483628E+01  8.37785541E+00 -2.73076656E+00  6.37852374E+00
  21   21   21     O    8   --   4.47662251E+01  8.33721141E+00 -3.50396954E+00  6.24127396E+00
  22   22   22     O    8   --   4.41276167E+01  8.27154579E+00 -3.50970805E+00  6.23436484E+00
  23   23   23     O    8   --   4.98524788E+01  8.32921101E+00 -3.24876595E+00  6.27301993E+00
  24   24   24     O    8   --   4.64286427E+01  8.33644885E+00 -3.07736654E+00  6.27963416E+00
  25   25   25     O    8   --   4.74629466E+01  8.33413228E+00 -3.12274221E+00  6.28681457E+00
  26   26   26     O    8   --   5.14829826E+01  8.38514388E+00 -3.11381088E+00  6.29625137E+00
  27   27   27     O    8   --   6.00668273E+01  8.40799820E+00 -2.75891951E+00  6.38821801E+00
  28   28   28     O    8   --   4.69033876E+01  8.28961668E+00 -3.37164112E+00  6.24882159E+00
  29   29   29     Al   13  --   8.42721697E+01  1.30620071E+01  5.29159787E+00  2.63206678E+00
  30   30   30     Al   13  --   7.54838835E+01  1.25982916E+01  4.98204207E+00  2.68160113E+00
  31   31   31     Al   13  --   9.75131884E+01  1.27208964E+01  4.63174209E+00  2.63727375E+00
  32   32   32     Al   13  --   7.69198164E+01  1.26296347E+01  5.02023882E+00  2.67554737E+00
  33   33   33     Al   13  --   8.55944410E+01  1.25302330E+01  5.23943353E+00  2.61962505E+00
  34   34   34     Al   13  --   8.02970903E+01  1.26710561E+01  5.07695311E+00  2.64555701E+00
  35   35   35     Al   13  --   9.97791595E+01  1.24672461E+01  4.72902547E+00  2.61839042E+00
  36   36   36     Al   13  --   7.38070850E+01  1.24979932E+01  5.03020482E+00  2.69288497E+00
  37   37   37     Al   13  --   1.00554897E+02  1.26465734E+01  4.57515463E+00  2.63208718E+00
  38   38   38     Al   13  --   8.36884687E+01  1.24773235E+01  5.17578405E+00  2.65556342E+00
  39   39   39     Al   13  --   7.87653296E+01  1.25046500E+01  5.20738911E+00  2.67167412E+00
  40   40   40     Al   13  --   1.04345046E+02  1.25471823E+01  4.75812835E+00  2.60655783E+00
  41   41   41     Al   13  --   8.30164270E+01  1.27292496E+01  5.04635958E+00  2.63627370E+00
  42   42   42     Al   13  --   7.77816699E+01  1.25641780E+01  5.20546142E+00  2.66968915E+00
  43   43   43     Al   13  --   1.01126449E+02  1.26530594E+01  4.66567698E+00  2.64218985E+00
  44   44   44     Al   13  --   8.12115249E+01  1.25207586E+01  5.00695549E+00  2.67035208E+00
  45   45   45     Sc   21  --   1.31105629E+02  2.07230170E+01  4.46326704E+00  1.04315067E+01
  46   46   46     Y    39  --   1.72237511E+02  3.79308117E+01  4.89853464E+00  1.02981103E+01
  47   47   47     Hg   80  --   1.39818772E+02  7.45007602E+01  1.51958576E-01  1.94815984E+01
  48   48   48     Hg   80  --   1.51296889E+02  7.73786071E+01 -7.13530409E-03  1.95095297E+01
------------------------------------------------------------------------------------------------
  Sum                            3.35234795E+03  6.45568143E+02 -1.36764251E-10  2.77999999E+02
```

critic2 took 31.3 s, reading the grids included, with 16 threads (AMD EPYC).

| Element | Valence | Mean N | Hirshfeld charge (e) | Bader charge (e) |
| --- | --- | --- | --- | --- |
| Y | 11 | 10.298 | +0.702 | +2.283 |
| Sc | 11 | 10.431 | +0.569 | +2.123 |
| Al | 3 | 2.649 | +0.351 | +2.501 |
| Hg | 20 | 19.496 | +0.504 | +0.598 |
| O | 6 | 6.282 | -0.282 | -1.629 |

The nominal charges are oxidation states that were assumed with the composition, and not calculated, so they need not be this structure's. Against them the mean Bader charges are Y +2.28 for +3 (76%), Sc +2.12 for +3 (71%), Al +2.50 for +3 (83%), Hg +0.60 for +1 (60%) and O -1.63 for -2 (81%).

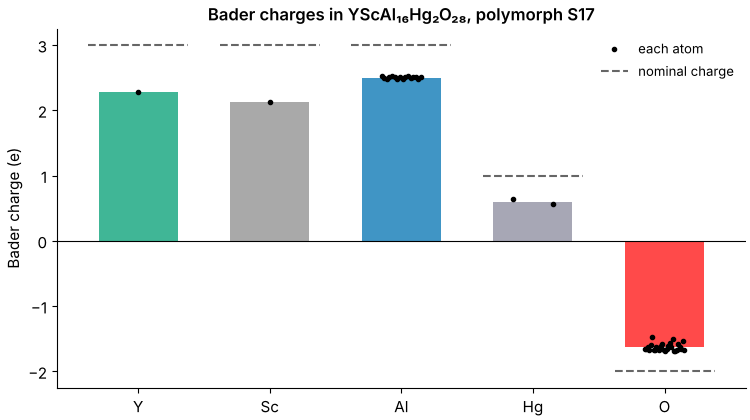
The Bader charge of each atom (dots) and each element's mean (bars), with the assumed nominal charges (dashed).

Neighbours are pairs with no third atom in the sphere that they span, and within 1.2 times either atom's nearest distance, with each distance scaled by the two covalent radii. A contact with under a fifth of the density of the densest one between the same elements is left out, as is one whose line dips twice. Along each pair's straight line the density of all electrons was interpolated, and its least value found. That lies close to the bond critical point of an unbent bond. It is low where closed shells touch, and higher where electrons are shared. Its place divides the distance into two radii.

| Pair | Distance (Å) | In the cell | Least density (e/Å³) | First radius (Å) | Second radius (Å) |
| --- | --- | --- | --- | --- | --- |
| Hg1–Hg2 | 2.561 | 1 | 0.528 | 1.28 | 1.28 |
| Al15–O2 | 1.722 | 1 | 0.741 | 0.74 | 0.98 |
| Al3–O9 | 1.733 | 1 | 0.721 | 0.75 | 0.99 |
| Al7–O18 | 1.739 | 1 | 0.713 | 0.75 | 0.99 |
| Al9–O20 | 1.740 | 1 | 0.718 | 0.75 | 0.99 |
| Al15–O25 | 1.746 | 1 | 0.693 | 0.75 | 1.00 |
| Al3–O6 | 1.750 | 1 | 0.700 | 0.75 | 1.00 |
| Al12–O26 | 1.752 | 1 | 0.688 | 0.75 | 1.00 |
| Al12–O3 | 1.756 | 1 | 0.678 | 0.76 | 1.00 |
| Al7–O11 | 1.762 | 1 | 0.664 | 0.74 | 1.02 |
| Al3–O11 | 1.768 | 1 | 0.647 | 0.74 | 1.03 |
| Al15–O27 | 1.768 | 1 | 0.662 | 0.74 | 1.03 |
| Al9–O4 | 1.770 | 1 | 0.642 | 0.74 | 1.03 |
| Al3–O4 | 1.771 | 1 | 0.645 | 0.74 | 1.03 |
| Al9–O16 | 1.771 | 1 | 0.652 | 0.74 | 1.03 |
| Al9–O23 | 1.771 | 1 | 0.650 | 0.74 | 1.03 |
| Al7–O13 | 1.780 | 1 | 0.627 | 0.75 | 1.03 |
| Al15–O4 | 1.784 | 1 | 0.610 | 0.75 | 1.03 |
| Al12–O19 | 1.788 | 1 | 0.621 | 0.75 | 1.04 |
| Al8–O24 | 1.796 | 1 | 0.618 | 0.75 | 1.04 |
| Al7–O16 | 1.802 | 1 | 0.599 | 0.76 | 1.05 |
| Al12–O13 | 1.802 | 1 | 0.588 | 0.76 | 1.05 |
| Al2–O10 | 1.804 | 1 | 0.608 | 0.76 | 1.05 |
| Al6–O1 | 1.809 | 1 | 0.600 | 0.76 | 1.05 |
| Al2–O3 | 1.816 | 1 | 0.580 | 0.76 | 1.05 |
| Al1–O1 | 1.817 | 1 | 0.578 | 0.76 | 1.05 |
| Al10–O1 | 1.817 | 1 | 0.586 | 0.76 | 1.05 |
| Al16–O26 | 1.818 | 1 | 0.577 | 0.76 | 1.05 |
| Al13–O2 | 1.820 | 1 | 0.577 | 0.76 | 1.06 |
| Al16–O10 | 1.821 | 1 | 0.572 | 0.76 | 1.06 |
| Al13–O11 | 1.827 | 1 | 0.544 | 0.77 | 1.06 |
| Al16–O5 | 1.829 | 1 | 0.572 | 0.77 | 1.06 |
| Al8–O19 | 1.839 | 1 | 0.539 | 0.77 | 1.07 |
| Al11–O18 | 1.840 | 1 | 0.540 | 0.77 | 1.07 |
| Al4–O28 | 1.841 | 1 | 0.551 | 0.77 | 1.07 |
| Al11–O25 | 1.842 | 1 | 0.543 | 0.77 | 1.07 |
| Al11–O23 | 1.845 | 1 | 0.535 | 0.77 | 1.07 |
| Al14–O24 | 1.852 | 1 | 0.542 | 0.78 | 1.07 |
| Al4–O15 | 1.854 | 1 | 0.529 | 0.78 | 1.08 |
| Al8–O12 | 1.855 | 1 | 0.526 | 0.78 | 1.08 |
| Al13–O23 | 1.855 | 1 | 0.521 | 0.78 | 1.08 |
| Al1–O2 | 1.859 | 1 | 0.511 | 0.78 | 1.08 |
| Al2–O12 | 1.860 | 1 | 0.522 | 0.78 | 1.08 |
| Al5–O9 | 1.863 | 1 | 0.513 | 0.78 | 1.08 |
| Al4–O7 | 1.864 | 1 | 0.518 | 0.78 | 1.08 |
| Al13–O7 | 1.879 | 1 | 0.497 | 0.79 | 1.09 |
| Al14–O14 | 1.881 | 1 | 0.492 | 0.79 | 1.09 |
| Al5–O25 | 1.882 | 1 | 0.486 | 0.79 | 1.09 |
| Al10–O24 | 1.882 | 1 | 0.494 | 0.79 | 1.09 |
| Al14–O15 | 1.888 | 1 | 0.481 | 0.79 | 1.10 |
| Al2–O15 | 1.892 | 1 | 0.488 | 0.78 | 1.12 |
| Al4–O17 | 1.895 | 1 | 0.489 | 0.78 | 1.12 |
| Al6–O22 | 1.897 | 1 | 0.476 | 0.80 | 1.10 |
| Al14–O8 | 1.897 | 1 | 0.477 | 0.80 | 1.10 |
| Al16–O8 | 1.903 | 1 | 0.479 | 0.78 | 1.12 |
| Al1–O9 | 1.904 | 1 | 0.457 | 0.80 | 1.10 |
| Al14–O3 | 1.907 | 1 | 0.456 | 0.78 | 1.13 |
| Al6–O28 | 1.909 | 1 | 0.458 | 0.78 | 1.13 |
| Al10–O17 | 1.912 | 1 | 0.457 | 0.78 | 1.13 |
| Al5–O16 | 1.915 | 1 | 0.436 | 0.80 | 1.11 |
| Al10–O26 | 1.918 | 1 | 0.442 | 0.79 | 1.13 |
| Al5–O28 | 1.919 | 1 | 0.445 | 0.79 | 1.13 |
| Al11–O15 | 1.921 | 1 | 0.438 | 0.79 | 1.13 |
| Al13–O14 | 1.922 | 1 | 0.448 | 0.79 | 1.13 |
| Al6–O17 | 1.924 | 1 | 0.446 | 0.79 | 1.14 |
| Al1–O14 | 1.930 | 1 | 0.433 | 0.79 | 1.14 |
| Al5–O8 | 1.933 | 1 | 0.434 | 0.79 | 1.14 |
| Al8–O7 | 1.941 | 1 | 0.433 | 0.80 | 1.15 |
| Al10–O8 | 1.946 | 1 | 0.415 | 0.80 | 1.15 |
| Al4–O5 | 1.948 | 1 | 0.423 | 0.80 | 1.15 |
| Al8–O22 | 1.950 | 1 | 0.417 | 0.80 | 1.15 |
| Al6–O19 | 1.962 | 1 | 0.391 | 0.80 | 1.16 |
| Al11–O21 | 1.962 | 1 | 0.408 | 0.80 | 1.16 |
| Al8–O14 | 1.968 | 1 | 0.401 | 0.81 | 1.16 |
| Al2–O21 | 1.999 | 1 | 0.369 | 0.82 | 1.18 |
| Al10–O7 | 2.018 | 1 | 0.346 | 0.83 | 1.19 |
| Al1–O21 | 2.019 | 1 | 0.351 | 0.83 | 1.19 |
| Al6–O10 | 2.026 | 1 | 0.345 | 0.83 | 1.20 |
| Al14–O5 | 2.026 | 1 | 0.349 | 0.83 | 1.20 |
| Al16–O28 | 2.026 | 1 | 0.352 | 0.83 | 1.20 |
| Al11–O22 | 2.027 | 1 | 0.336 | 0.83 | 1.20 |
| Al4–O12 | 2.043 | 1 | 0.330 | 0.84 | 1.21 |
| Al1–O18 | 2.050 | 1 | 0.313 | 0.84 | 1.21 |
| Al2–O22 | 2.076 | 1 | 0.310 | 0.85 | 1.22 |
| Al5–O21 | 2.116 | 1 | 0.276 | 0.85 | 1.27 |
| Al16–O21 | 2.164 | 1 | 0.246 | 0.87 | 1.30 |
| Al13–O22 | 2.270 | 1 | 0.195 | 0.91 | 1.36 |
| Sc–O6 | 2.026 | 1 | 0.611 | 1.01 | 1.01 |
| Sc–O27 | 2.086 | 1 | 0.518 | 1.04 | 1.04 |
| Sc–O12 | 2.128 | 1 | 0.467 | 1.06 | 1.06 |
| Sc–O17 | 2.171 | 1 | 0.421 | 1.06 | 1.11 |
| Sc–O5 | 2.290 | 1 | 0.316 | 1.12 | 1.17 |
| Sc–O20 | 2.370 | 1 | 0.262 | 1.16 | 1.21 |
| Y–O20 | 2.218 | 1 | 0.491 | 1.15 | 1.06 |
| Y–O19 | 2.303 | 1 | 0.402 | 1.17 | 1.13 |
| Y–O27 | 2.334 | 1 | 0.366 | 1.19 | 1.14 |
| Y–O10 | 2.354 | 1 | 0.345 | 1.20 | 1.15 |
| Y–O6 | 2.605 | 1 | 0.202 | 1.33 | 1.28 |
| Y–O13 | 2.672 | 1 | 0.169 | 1.36 | 1.31 |
| Y–O12 | 2.677 | 1 | 0.160 | 1.37 | 1.31 |
| Al13–Al8 | 2.566 | 1 | 0.212 | 1.10 | 1.46 |
| Al11–Al2 | 2.567 | 1 | 0.209 | 1.08 | 1.49 |
| Al16–Al5 | 2.666 | 1 | 0.202 | 1.49 | 1.17 |
| Sc–Al4 | 2.808 | 1 | 0.154 | 1.35 | 1.46 |
| Sc–Hg1 | 3.299 | 1 | 0.071 | 1.42 | 1.88 |

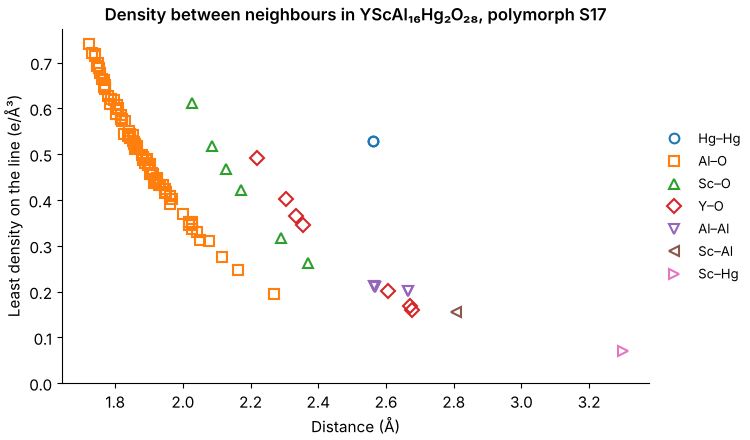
The least electron density on the straight line between each pair of neighbours, against their distance.

This is the density in e/Å³ along the densest contact of each pair of elements, against the share of the way from the first atom to the second.

| Share | Hg–Hg, 2.56 Å | Al–O, 1.72 Å | Sc–O, 2.03 Å | Y–O, 2.22 Å | Al–Al, 2.57 Å | Sc–Al, 2.81 Å | Sc–Hg, 3.30 Å |
| --- | --- | --- | --- | --- | --- | --- | --- |
| 0.15 | 28.7 | 28.4 | 11.4 | 28.1 | 8.11 | 6.88 | 5.46 |
| 0.20 | 12.3 | 12.4 | 7.32 | 7.53 | 2.13 | 3.92 | 2.34 |
| 0.25 | 5.7 | 5.12 | 5.18 | 4.09 | 0.64 | 1.76 | 0.828 |
| 0.30 | 2.63 | 2.19 | 3.17 | 2.64 | 0.296 | 0.731 | 0.288 |
| 0.35 | 1.34 | 1.11 | 1.81 | 1.62 | 0.226 | 0.329 | 0.122 |
| 0.40 | 0.802 | 0.774 | 1.05 | 0.97 | 0.213 | 0.195 | 0.0766 |
| 0.45 | 0.585 | 0.758 | 0.707 | 0.629 | 0.212 | 0.158 | 0.072 |
| 0.50 | 0.528 | 0.905 | 0.611 | 0.499 | 0.212 | 0.156 | 0.0879 |
| 0.55 | 0.59 | 1.18 | 0.683 | 0.518 | 0.212 | 0.165 | 0.128 |
| 0.60 | 0.809 | 1.61 | 0.906 | 0.664 | 0.212 | 0.176 | 0.211 |
| 0.65 | 1.34 | 2.22 | 1.32 | 0.972 | 0.224 | 0.19 | 0.395 |
| 0.70 | 2.61 | 3.09 | 2 | 1.53 | 0.295 | 0.227 | 0.833 |
| 0.75 | 5.65 | 4.28 | 3.05 | 2.44 | 0.639 | 0.406 | 1.97 |
| 0.80 | 12.3 | 5.75 | 4.58 | 3.88 | 2.13 | 1.31 | 5.14 |
| 0.85 | 28.6 | 7.82 | 6.51 | 5.84 | 8.11 | 5.55 | 13.5 |

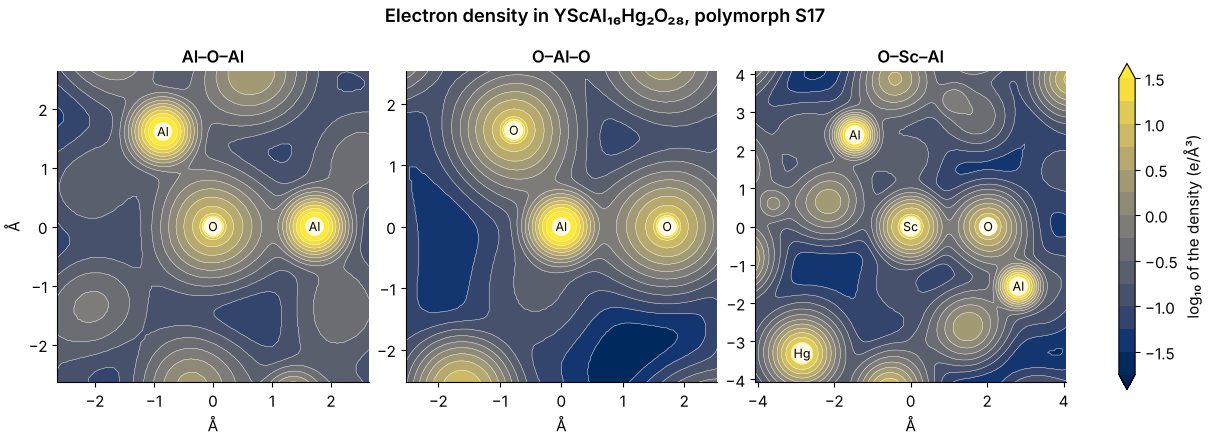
The density of all electrons in planes through Al–O–Al, O–Al–O and O–Sc–Al, with contours a quarter of a decade apart. Atoms within 0.35 Å of a plane are labelled.

The electron localisation function, ELF, is near 1 where electrons pair, 0.5 in a uniform gas, and near 0 between closed shells. It was found from the smooth valence orbitals on a grid of 48×48×60 points, so it is only qualitative near a nucleus, and means nothing inside the cores. These are its values along the same lines.

| Share | Hg–Hg | Al–O | Sc–O | Y–O | Al–Al | Sc–Al | Sc–Hg |
| --- | --- | --- | --- | --- | --- | --- | --- |
| 0.25 | 0.54 | 0.21 | 0.85 | 0.66 | 0.04 | 0.75 | 0.64 |
| 0.30 | 0.45 | 0.41 | 0.83 | 0.63 | 0.08 | 0.40 | 0.21 |
| 0.35 | 0.36 | 0.60 | 0.68 | 0.54 | 0.11 | 0.11 | 0.04 |
| 0.40 | 0.29 | 0.72 | 0.40 | 0.39 | 0.14 | 0.04 | 0.02 |
| 0.45 | 0.28 | 0.79 | 0.20 | 0.24 | 0.14 | 0.04 | 0.04 |
| 0.50 | 0.30 | 0.83 | 0.19 | 0.18 | 0.14 | 0.07 | 0.10 |
| 0.55 | 0.30 | 0.86 | 0.36 | 0.27 | 0.14 | 0.09 | 0.18 |
| 0.60 | 0.31 | 0.87 | 0.62 | 0.51 | 0.14 | 0.10 | 0.27 |
| 0.65 | 0.36 | 0.87 | 0.80 | 0.74 | 0.12 | 0.11 | 0.33 |
| 0.70 | 0.45 | 0.84 | 0.84 | 0.83 | 0.09 | 0.09 | 0.40 |
| 0.75 | 0.53 | 0.80 | 0.83 | 0.84 | 0.05 | 0.05 | 0.49 |

| Pair | Mean ELF where the density is least |
| --- | --- |
| Hg–Hg | 0.30 |
| Al–O | 0.68 |
| Sc–O | 0.14 |
| Y–O | 0.12 |
| Al–Al | 0.13 |
| Sc–Al | 0.05 |
| Sc–Hg | 0.03 |

Only the outer shell of Al counts in this ELF, which raises it beside that element even where a bond is ionic. A high value there doesn't show covalent bonding.

Its maxima above 0.6 that lie over 0.45 Å from every nucleus mark bonding pairs, lone pairs, or the closed outer shell of an anion or a cation. One this close to a heavy atom can lie inside its core. In a void with almost no density the function is unreliable. Those over 0.5 Å beyond the nearest atom's covalent radius aren't listed. This is the highest beside each site.

| Nearest site | ELF | Fractional position | Distance (Å) | Next nearest | Its distance (Å) |
| --- | --- | --- | --- | --- | --- |
| Sc | 0.88 | 0.958 0.938 0.383 | 0.54 | O5 | 1.83 |
| O14 | 0.88 | 0.458 0.354 0.983 | 0.68 | Al1 | 1.26 |
| O19 | 0.87 | 0.417 0.292 0.283 | 0.69 | Al12 | 1.10 |
| O18 | 0.87 | 0.500 0.500 0.767 | 0.67 | Al7 | 1.08 |
| O11 | 0.87 | 0.646 0.208 0.800 | 0.70 | Al13 | 1.13 |
| O22 | 0.87 | 0.354 0.000 0.050 | 0.62 | Al6 | 1.29 |
| O5 | 0.87 | 0.000 0.729 0.233 | 0.67 | Al16 | 1.19 |
| O28 | 0.87 | 0.958 0.854 0.050 | 0.69 | Al4 | 1.17 |
| O1 | 0.87 | 0.208 0.271 0.983 | 0.66 | Al1 | 1.17 |
| O15 | 0.87 | 0.729 0.792 0.050 | 0.69 | Al4 | 1.18 |
| O8 | 0.87 | 0.854 0.521 0.050 | 0.64 | Al14 | 1.29 |
| O25 | 0.87 | 0.125 0.729 0.817 | 0.63 | Al5 | 1.26 |
| O24 | 0.87 | 0.729 0.292 0.217 | 0.63 | Al8 | 1.18 |
| O9 | 0.87 | 0.146 0.396 0.833 | 0.61 | Al1 | 1.30 |
| O7 | 0.87 | 0.792 0.021 0.033 | 0.70 | Al4 | 1.22 |
| O2 | 0.87 | 0.312 0.250 0.833 | 0.71 | Al1 | 1.17 |
| O17 | 0.87 | 0.021 0.167 0.217 | 0.64 | Al10 | 1.31 |
| O21 | 0.87 | 0.312 0.542 0.000 | 0.63 | Al1 | 1.42 |
| O3 | 0.87 | 0.542 0.667 0.233 | 0.67 | Al2 | 1.16 |
| O4 | 0.87 | 0.938 0.104 0.733 | 0.68 | Al3 | 1.10 |
| O16 | 0.87 | 0.875 0.625 0.800 | 0.66 | Al5 | 1.26 |
| O12 | 0.87 | 0.646 0.042 0.217 | 0.67 | Al8 | 1.19 |
| O10 | 0.87 | 0.229 0.792 0.250 | 0.67 | Al16 | 1.22 |
| O23 | 0.87 | 0.521 0.854 0.833 | 0.69 | Al11 | 1.17 |
| O26 | 0.86 | 0.271 0.458 0.283 | 0.70 | Al12 | 1.06 |
| O13 | 0.86 | 0.458 0.438 0.450 | 0.67 | Al12 | 1.16 |
| O20 | 0.86 | 0.625 0.792 0.467 | 0.62 | Al9 | 2.22 |
| O6 | 0.86 | 0.833 0.250 0.467 | 0.60 | Hg1 | 2.18 |
| O27 | 0.86 | 0.188 0.979 0.600 | 0.67 | Al15 | 1.10 |
| Y | 0.78 | 0.542 0.042 0.417 | 0.63 | O12 | 2.06 |
| Hg1 | 0.61 | 0.854 0.500 0.400 | 0.52 | O24 | 1.80 |
| Hg2 | 0.60 | 0.208 0.521 0.633 | 0.49 | O18 | 1.98 |

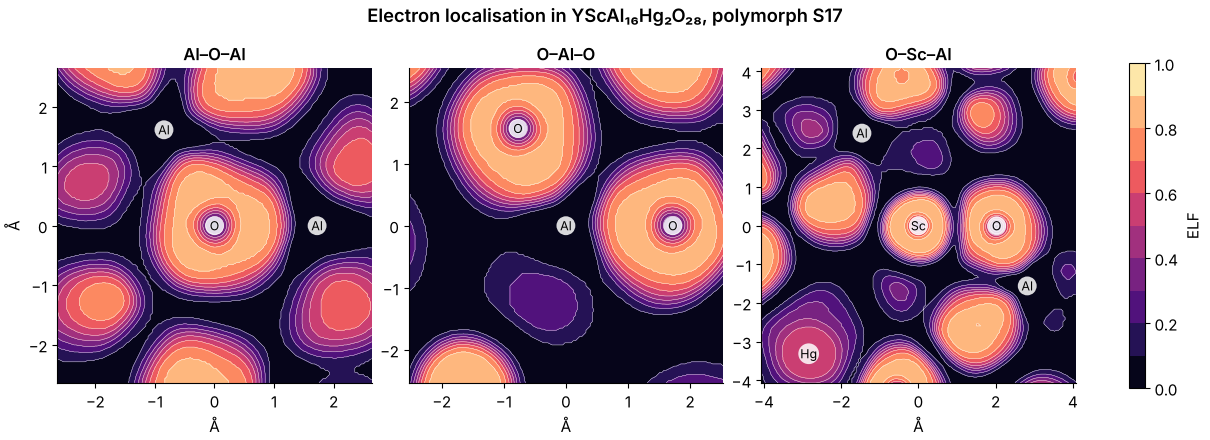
The electron localisation function of the valence electrons in planes through Al–O–Al, O–Al–O and O–Sc–Al. Atoms within 0.35 Å of a plane are labelled, and values inside their cores mean nothing. Any specks or ragged edges where the density is low are numerical noise.

VASP averages an electron's electrostatic energy in the smooth density over a small sphere round each nucleus. Between atoms of one element, a lower energy tends to bind the core electrons more tightly. It isn't a core level, which also feels exchange and correlation, and the true shape of the atom's own shells inside its sphere. So calculated core levels can split by more or less. These are VASP's values in eV, with the atoms in order of atomic number.

```
 average (electrostatic) potential at core
       1-115.9732       2-116.5287       3-116.9398       4-117.6292       5-116.6703
       6-116.3594       7-116.9215       8-116.8585       9-116.8770      10-117.1443
      11-117.7841      12-117.1036      13-117.4485      14-116.8700      15-117.3391
      16-117.6117      17-116.6916      18-117.1856      19-117.4146      20-116.4028
      21-116.9616      22-117.0418      23-117.2446      24-116.5909      25-116.9363
      26-116.7036      27-116.6466      28-116.9529      29 -75.0891      30 -75.4345
      31 -75.1419      32 -75.3271      33 -75.6622      34 -75.2628      35 -75.6285
      36 -75.2199      37 -75.2401      38 -74.9604      39 -75.4162      40 -75.3166
      41 -75.4396      42 -75.2271      43 -74.8951      44 -75.2945      45-100.8324
      46 -37.6527      47 -93.3383      48 -93.4572
```

| Site | Energy at the core (eV) | Below the element's mean (eV) | Madelung potential of the Bader charges (V) | Of the nominal charges (V) |
| --- | --- | --- | --- | --- |
| Y | -37.653 | 0.00 | -22.40 | -28.93 |
| Sc | -100.832 | 0.00 | -23.63 | -31.78 |
| Al1 | -75.089 | -0.20 | -31.50 | -38.40 |
| Al2 | -75.434 | +0.15 | -28.93 | -35.21 |
| Al3 | -75.142 | -0.14 | -29.59 | -36.08 |
| Al4 | -75.327 | +0.04 | -29.05 | -35.23 |
| Al5 | -75.662 | +0.38 | -30.68 | -36.96 |
| Al6 | -75.263 | -0.02 | -29.73 | -36.13 |
| Al7 | -75.629 | +0.34 | -29.90 | -36.44 |
| Al8 | -75.220 | -0.06 | -29.26 | -35.82 |
| Al9 | -75.240 | -0.04 | -29.21 | -35.54 |
| Al10 | -74.960 | -0.32 | -30.36 | -37.06 |
| Al11 | -75.416 | +0.13 | -30.31 | -36.74 |
| Al12 | -75.317 | +0.03 | -30.45 | -37.06 |
| Al13 | -75.440 | +0.15 | -30.14 | -36.40 |
| Al14 | -75.227 | -0.06 | -30.07 | -36.74 |
| Al15 | -74.895 | -0.39 | -30.04 | -36.42 |
| Al16 | -75.294 | +0.01 | -29.07 | -35.30 |
| Hg1 | -93.338 | -0.06 | -8.43 | -11.24 |
| Hg2 | -93.457 | +0.06 | -7.12 | -10.22 |
| O1 | -115.973 | -0.99 | +21.21 | +24.84 |
| O2 | -116.529 | -0.43 | +21.78 | +25.89 |
| O3 | -116.940 | -0.02 | +21.14 | +25.46 |
| O4 | -117.629 | +0.67 | +23.61 | +28.36 |
| O5 | -116.670 | -0.29 | +20.27 | +25.46 |
| O6 | -116.359 | -0.60 | +17.12 | +23.46 |
| O7 | -116.921 | -0.04 | +22.80 | +26.66 |
| O8 | -116.859 | -0.10 | +22.49 | +26.13 |
| O9 | -116.877 | -0.08 | +20.84 | +25.28 |
| O10 | -117.144 | +0.19 | +21.98 | +26.68 |
| O11 | -117.784 | +0.83 | +23.39 | +27.81 |
| O12 | -117.104 | +0.15 | +21.47 | +26.63 |
| O13 | -117.448 | +0.49 | +19.34 | +24.48 |
| O14 | -116.870 | -0.09 | +22.41 | +25.97 |
| O15 | -117.339 | +0.38 | +23.72 | +27.69 |
| O16 | -117.612 | +0.65 | +22.65 | +27.19 |
| O17 | -116.692 | -0.27 | +20.69 | +25.58 |
| O18 | -117.186 | +0.23 | +19.69 | +24.44 |
| O19 | -117.415 | +0.46 | +22.12 | +26.70 |
| O20 | -116.403 | -0.56 | +17.56 | +23.50 |
| O21 | -116.962 | 0.00 | +22.09 | +25.58 |
| O22 | -117.042 | +0.08 | +23.09 | +26.91 |
| O23 | -117.245 | +0.29 | +22.78 | +27.09 |
| O24 | -116.591 | -0.37 | +19.99 | +24.60 |
| O25 | -116.936 | -0.02 | +21.36 | +26.11 |
| O26 | -116.704 | -0.25 | +21.74 | +26.17 |
| O27 | -116.647 | -0.31 | +18.20 | +24.49 |
| O28 | -116.953 | -0.01 | +22.75 | +26.65 |

The Madelung potentials are Ewald sums over point charges at the other nuclei. A higher one binds electrons more tightly, but it leaves out the atom's own charge and the shapes of its neighbours, so it need not follow small shifts. Their energy, E = ½ Σ qV, is -23.80 eV per atom with the Bader charges and -35.41 with the nominal ones.

## Thermal expansion and heat capacity of polymorph S17

The phonons here are calculated in the learned interatomic potential that was used for the structure search.

A harmonic crystal doesn't expand. A real one does because its frequencies change with strain, so that straining it can lower the phonons' free energy at the cost of some elastic energy. Two routes are taken. The first expands to first order about the static structure, which gives every direction. The second finds the least of the free energy over several volumes, which also gives the bulk modulus against temperature, but it keeps the static shape of the cell at each volume. Neither includes the change of frequency that the phonons' own amplitudes bring.

### Polymorph S17

The structure (P1, 48 atoms) was taken from DFT and relaxed again in the learned potential, since phonons need a structure at rest in the forces that are used. Its volume went from 10.349 to 10.345 Å³ per atom, a change of 0.0%, and the furthest that an atom moved within the cell was 0.274 Å. The conventional cell is then a = 7.252, b = 7.408 and c = 9.546 Å, with α = 95.2°, β = 99.7° and γ = 98.4°.

The force constants come from moving each of the 48 atoms of the primitive cell by ±0.02 Å along three axes, in a supercell of 3408 atoms whose shortest repeat is 33.4 Å. On a mesh of 8×8×6 wave vectors, which avoids Γ, the frequencies reach 28.20 THz and average 13.90 THz. The lowest is 0.56 THz, so none is imaginary.

The mesh's modes are spread as follows, per atom of the crystal. Each mode is divided among the elements by their shares of its kinetic energy.

| Frequency (THz) | All | O | Al | Sc | Y | Hg |
| --- | --- | --- | --- | --- | --- | --- |
| 0.00 to 0.94 | 0.0183 | 0.0006 | 0.0005 | 0.0001 | 0.0001 | 0.0170 |
| 0.94 to 1.88 | 0.0586 | 0.0028 | 0.0026 | 0.0005 | 0.0009 | 0.0518 |
| 1.88 to 2.82 | 0.0420 | 0.0051 | 0.0046 | 0.0011 | 0.0056 | 0.0256 |
| 2.82 to 3.76 | 0.0601 | 0.0139 | 0.0110 | 0.0022 | 0.0276 | 0.0054 |
| 3.76 to 4.70 | 0.0716 | 0.0293 | 0.0230 | 0.0079 | 0.0096 | 0.0018 |
| 4.70 to 5.64 | 0.0928 | 0.0386 | 0.0327 | 0.0112 | 0.0058 | 0.0045 |
| 5.64 to 6.58 | 0.1137 | 0.0504 | 0.0395 | 0.0061 | 0.0027 | 0.0151 |
| 6.58 to 7.52 | 0.1183 | 0.0566 | 0.0503 | 0.0079 | 0.0021 | 0.0013 |
| 7.52 to 8.46 | 0.1446 | 0.0722 | 0.0651 | 0.0045 | 0.0021 | 0.0007 |
| 8.46 to 9.40 | 0.1362 | 0.0657 | 0.0660 | 0.0028 | 0.0014 | 0.0003 |
| 9.40 to 10.34 | 0.1301 | 0.0666 | 0.0595 | 0.0027 | 0.0010 | 0.0003 |
| 10.34 to 11.28 | 0.1522 | 0.0859 | 0.0620 | 0.0031 | 0.0010 | 0.0003 |
| 11.28 to 12.22 | 0.1423 | 0.0867 | 0.0518 | 0.0028 | 0.0008 | 0.0002 |
| 12.22 to 13.16 | 0.1447 | 0.0917 | 0.0491 | 0.0033 | 0.0005 | 0.0001 |
| 13.16 to 14.10 | 0.1408 | 0.0919 | 0.0460 | 0.0025 | 0.0003 | 0.0001 |
| 14.10 to 15.04 | 0.1512 | 0.0965 | 0.0531 | 0.0012 | 0.0003 | 0.0001 |
| 15.04 to 15.98 | 0.1467 | 0.0936 | 0.0521 | 0.0007 | 0.0002 | 0.0001 |
| 15.98 to 16.92 | 0.1288 | 0.0807 | 0.0476 | 0.0004 | 0.0002 | 0.0000 |
| 16.92 to 17.86 | 0.1149 | 0.0693 | 0.0451 | 0.0003 | 0.0001 | 0.0000 |
| 17.86 to 18.80 | 0.1046 | 0.0670 | 0.0373 | 0.0002 | 0.0001 | 0.0000 |
| 18.80 to 19.74 | 0.0978 | 0.0669 | 0.0307 | 0.0002 | 0.0001 | 0.0000 |
| 19.74 to 20.68 | 0.1088 | 0.0842 | 0.0244 | 0.0001 | 0.0000 | 0.0000 |
| 20.68 to 21.62 | 0.1060 | 0.0814 | 0.0244 | 0.0001 | 0.0000 | 0.0000 |
| 21.62 to 22.56 | 0.1082 | 0.0809 | 0.0271 | 0.0001 | 0.0000 | 0.0000 |
| 22.56 to 23.50 | 0.0949 | 0.0710 | 0.0238 | 0.0001 | 0.0000 | 0.0000 |
| 23.50 to 24.44 | 0.0853 | 0.0648 | 0.0203 | 0.0001 | 0.0000 | 0.0000 |
| 24.44 to 25.38 | 0.0888 | 0.0658 | 0.0227 | 0.0002 | 0.0001 | 0.0000 |
| 25.38 to 26.32 | 0.0516 | 0.0373 | 0.0142 | 0.0001 | 0.0000 | 0.0000 |
| 26.32 to 27.26 | 0.0247 | 0.0171 | 0.0076 | 0.0000 | 0.0000 | 0.0000 |
| 27.26 to 28.20 | 0.0213 | 0.0152 | 0.0060 | 0.0000 | 0.0000 | 0.0000 |

#### Heat capacity and entropy

With x = hν/kT, a mode adds k·x²eˣ/(eˣ − 1)² to the heat capacity, k[x/(eˣ − 1) − ln(1 − e⁻ˣ)] to the entropy, and hν/2 + kT ln(1 − e⁻ˣ) to the free energy. These are averaged over the mesh, and given per atom. The mean square frequency is 236.82 THz², which corresponds to a Debye temperature of (h/k)·√(5⟨ν²⟩/3) = 953 K.

| T (K) | Free energy (meV) | Energy (meV) | Entropy (k) | Cv (k) | Cv (J/(g K)) |
| --- | --- | --- | --- | --- | --- |
| 0 | 86.22 | 86.22 | 0.0000 | 0.0000 | 0.0000 |
| 30 | 86.19 | 86.30 | 0.0426 | 0.0828 | 0.0233 |
| 40 | 86.14 | 86.39 | 0.0726 | 0.1293 | 0.0365 |
| 50 | 86.06 | 86.53 | 0.1072 | 0.1844 | 0.0520 |
| 75 | 85.72 | 87.10 | 0.2132 | 0.3579 | 0.1010 |
| 100 | 85.13 | 88.09 | 0.3441 | 0.5656 | 0.1596 |
| 125 | 84.23 | 89.55 | 0.4940 | 0.7874 | 0.2221 |
| 150 | 82.99 | 91.48 | 0.6572 | 1.0082 | 0.2844 |
| 200 | 79.42 | 96.72 | 1.0040 | 1.4113 | 0.3981 |
| 250 | 74.33 | 103.54 | 1.3557 | 1.7399 | 0.4908 |
| 300 | 67.75 | 111.61 | 1.6965 | 1.9945 | 0.5627 |
| 350 | 59.74 | 120.64 | 2.0192 | 2.1885 | 0.6174 |
| 400 | 50.38 | 130.40 | 2.3215 | 2.3364 | 0.6591 |
| 450 | 39.76 | 140.72 | 2.6035 | 2.4500 | 0.6912 |
| 500 | 27.97 | 151.48 | 2.8664 | 2.5384 | 0.7161 |
| 600 | 1.18 | 173.93 | 3.3412 | 2.6636 | 0.7514 |
| 700 | −29.45 | 197.26 | 3.7583 | 2.7453 | 0.7744 |
| 800 | −63.46 | 221.17 | 4.1288 | 2.8010 | 0.7902 |
| 900 | −100.50 | 245.49 | 4.4611 | 2.8406 | 0.8013 |
| 1000 | −140.26 | 270.10 | 4.7620 | 2.8695 | 0.8095 |

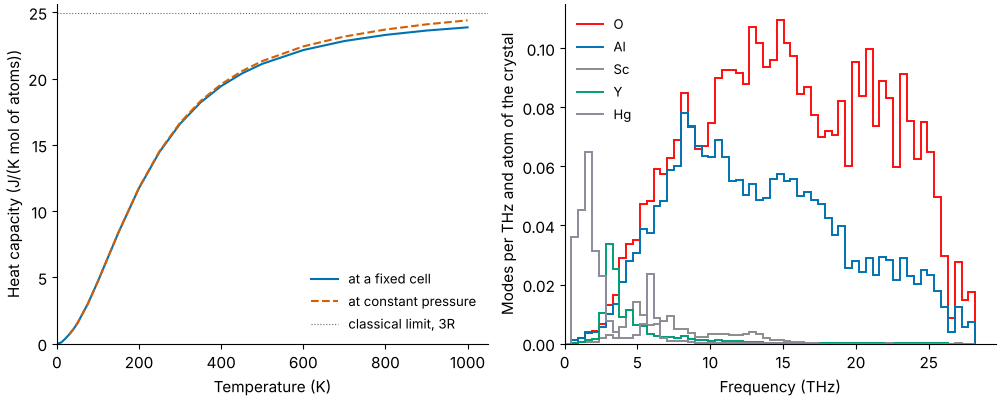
The lattice's heat capacity in S17 (left), and the density of the phonons from which it comes, divided among the elements by their shares of each mode's kinetic energy (right).

#### Stiffness

The cell was strained by ±0.6% in each of the six Voigt directions, with shears as engineering strains, and its atoms were relaxed each time. x, y and z are the Cartesian axes in which the conventional cell's unit vectors are a = (1.000, 0.000, 0.000), b = (−0.146, 0.989, 0.000), c = (−0.169, −0.117, 0.979). Stresses are in GPa, and positive in tension.

| Strain | xx | yy | zz | yz | xz | xy | Energy (meV/atom) | Largest shift (Å) |
| --- | --- | --- | --- | --- | --- | --- | --- | --- |
| +xx | 1.988 | 0.628 | 0.388 | −0.006 | 0.044 | −0.027 | 0.393 | 0.036 |
| −xx | −2.062 | −0.653 | −0.413 | 0.008 | −0.038 | 0.018 | 0.402 | 0.036 |
| +yy | 0.631 | 1.965 | 0.363 | −0.052 | 0.008 | −0.054 | 0.388 | 0.030 |
| −yy | −0.650 | −2.039 | −0.381 | 0.054 | −0.007 | 0.047 | 0.398 | 0.029 |
| +zz | 0.388 | 0.355 | 1.247 | 0.030 | −0.016 | −0.043 | 0.244 | 0.091 |
| −zz | −0.416 | −0.384 | −1.298 | −0.028 | 0.030 | 0.043 | 0.251 | 0.082 |
| +yz | −0.006 | −0.053 | 0.026 | 0.394 | −0.023 | 0.048 | 0.076 | 0.017 |
| −yz | 0.006 | 0.053 | −0.028 | −0.396 | 0.025 | −0.049 | 0.077 | 0.018 |
| +xz | 0.042 | 0.006 | −0.026 | −0.024 | 0.350 | 0.010 | 0.073 | 0.037 |
| −xz | −0.043 | −0.005 | 0.020 | 0.024 | −0.344 | −0.013 | 0.072 | 0.037 |
| +xy | −0.028 | −0.056 | −0.043 | 0.048 | 0.013 | 0.637 | 0.128 | 0.008 |
| −xy | 0.019 | 0.045 | 0.042 | −0.049 | −0.013 | −0.633 | 0.128 | 0.008 |

Each column of the stiffness is the difference between two such stresses over 0.012. So C₁₁ = (1.988 − (−2.062))/0.012 = 337.5 GPa. Making the matrix symmetric and giving it the relaxed structure's symmetry changes no entry by more than 0.2 GPa.

| C (GPa) | xx | yy | zz | yz | xz | xy |
| --- | --- | --- | --- | --- | --- | --- |
| xx | 337.5 | 106.8 | 66.8 | −1.1 | 6.9 | −3.8 |
| yy | 106.8 | 333.7 | 61.8 | −8.8 | 1.1 | −8.4 |
| zz | 66.8 | 61.8 | 212.1 | 4.6 | −3.8 | −7.1 |
| yz | −1.1 | −8.8 | 4.6 | 65.8 | −4.0 | 8.0 |
| xz | 6.9 | 1.1 | −3.8 | −4.0 | 57.8 | 2.1 |
| xy | −3.8 | −8.4 | −7.1 | 8.0 | 2.1 | 105.8 |

Its least eigenvalue is 55.4 GPa, so it resists every strain. Its inverse is the compliance S, and one over the sum of S's upper left nine entries is the static bulk modulus under even pressure, 140.0 GPa.

#### Grüneisen parameters

The force constants were calculated again in each of the twelve strained cells. A mode with eigenvector e and angular frequency ω then has γᵢ = −⟨e|∂D/∂εᵢ|e⟩/(2ω²) = −∂ln ω/∂εᵢ, where D is the dynamical matrix, and its volume parameter is the mean of γ along x, y and z. The optical modes at Γ are these. Modes within 0.005 THz share their mean. No separate long-range electric term is added to the phonons, so the splitting of longitudinal from transverse optical modes is missing at Γ and rough near it.

| Mode | THz | Mostly | γ xx | γ yy | γ zz | γ volume |
| --- | --- | --- | --- | --- | --- | --- |
| 4 | 0.96 | Hg 87% | −4.72 | 2.61 | 4.11 | 0.67 |
| 5 | 1.34 | Hg 89% | 2.31 | 3.94 | −1.15 | 1.70 |
| 6 | 1.97 | Hg 70% | 1.39 | 1.78 | −0.65 | 0.84 |
| 7 | 2.12 | Hg 82% | 0.95 | 1.33 | 0.26 | 0.85 |
| 8 | 2.97 | Y 49% | 4.85 | 0.67 | 0.13 | 1.88 |
| 9 | 3.17 | Hg 40% | 2.88 | 1.72 | 1.81 | 2.14 |
| 10 | 3.57 | Y 36% | 0.91 | 3.32 | 0.75 | 1.66 |
| 11 | 4.06 | Al 35% | 1.87 | 2.44 | 2.19 | 2.17 |
| 12 | 4.46 | O 42% | 1.88 | 1.37 | 0.34 | 1.20 |
| 13 | 4.72 | O 39% | 3.38 | 1.51 | 2.15 | 2.35 |
| 14 | 4.77 | Al 35% | 0.75 | 0.97 | −0.84 | 0.30 |
| 15 | 5.04 | Sc 36% | 1.47 | 0.17 | 0.28 | 0.64 |
| 16 | 5.17 | O 47% | 1.29 | 0.49 | 0.19 | 0.66 |
| 17 | 5.62 | O 59% | −0.08 | 1.23 | −0.92 | 0.08 |
| 18 | 5.87 | Hg 65% | −0.06 | −0.23 | −1.97 | −0.76 |
| 19 | 6.00 | O 52% | 0.98 | 0.94 | −0.41 | 0.50 |
| 20 | 6.15 | O 69% | 2.20 | 0.08 | 1.59 | 1.29 |
| 21 | 6.26 | O 43% | 0.92 | 0.53 | 0.45 | 0.63 |
| 22 | 6.56 | O 51% | 1.65 | 0.39 | 1.17 | 1.07 |
| 23 | 6.73 | O 50% | 0.25 | 0.83 | −0.47 | 0.20 |
| 24 | 6.99 | O 59% | 0.25 | 0.51 | −0.33 | 0.14 |
| 25 | 7.29 | O 53% | 0.77 | 1.15 | 0.33 | 0.75 |
| 26 | 7.40 | Al 41% | 0.95 | 0.68 | 0.65 | 0.76 |
| 27 | 7.45 | O 59% | 0.30 | 0.56 | −0.01 | 0.28 |
| 28 | 7.65 | Al 52% | 0.62 | 1.18 | 0.38 | 0.73 |
| 29 | 7.88 | Al 55% | 0.59 | 0.85 | 0.80 | 0.75 |
| 30 | 7.97 | Al 55% | 0.23 | 1.34 | −0.38 | 0.40 |
| 31 | 8.04 | Al 55% | 1.03 | 0.64 | 0.51 | 0.73 |
| 32 | 8.12 | O 53% | 0.65 | 1.21 | −0.06 | 0.60 |
| 33 | 8.34 | O 51% | 0.53 | 1.78 | 0.70 | 1.00 |
| 34 | 8.53 | O 54% | 0.57 | 1.10 | 0.28 | 0.65 |
| 35 | 8.65 | Al 55% | 0.94 | 0.63 | 0.52 | 0.70 |
| 36 | 8.70 | O 54% | 0.93 | 0.97 | 0.04 | 0.65 |
| 37 | 8.88 | Al 55% | 0.72 | 0.89 | 0.29 | 0.63 |
| 38 | 8.97 | O 49% | 0.71 | 0.61 | 0.33 | 0.55 |
| 39 | 9.01 | Al 49% | 1.27 | 0.25 | 0.32 | 0.61 |
| 40 | 9.26 | O 66% | 0.59 | 0.16 | 0.38 | 0.38 |
| 41 | 9.43 | Al 53% | 1.07 | 1.55 | 1.09 | 1.24 |
| 42 | 9.45 | Al 54% | 0.62 | 0.68 | 0.22 | 0.51 |
| 43 | 9.56 | Al 50% | 0.87 | 0.76 | 0.29 | 0.64 |
| 44 | 9.78 | O 56% | 0.62 | 1.39 | 0.65 | 0.88 |
| 45 | 9.99 | O 48% | 0.67 | 0.63 | 0.03 | 0.44 |
| 46 | 10.08 | O 50% | 0.41 | 0.88 | 0.15 | 0.48 |
| 47 | 10.30 | O 62% | 1.04 | 1.07 | 0.10 | 0.73 |
| 48 | 10.35 | O 57% | 0.64 | 0.96 | 0.81 | 0.81 |
| 49 | 10.50 | O 61% | 0.21 | 0.35 | −0.05 | 0.17 |
| 50 | 10.57 | O 52% | 0.50 | 1.28 | 0.42 | 0.74 |
| 51 | 10.70 | O 56% | 0.94 | 1.07 | 0.30 | 0.77 |
| 52 | 10.83 | O 55% | 1.02 | 1.03 | 0.51 | 0.85 |
| 53 | 11.03 | O 63% | 1.14 | 0.93 | 0.82 | 0.96 |
| 54 | 11.15 | O 50% | 0.66 | 1.12 | 0.24 | 0.67 |
| 55 | 11.21 | O 68% | 0.55 | 0.77 | 0.10 | 0.47 |
| 56 | 11.33 | O 61% | 0.76 | 1.09 | 0.17 | 0.67 |
| 57 | 11.60 | O 50% | 0.95 | 1.07 | 0.48 | 0.83 |
| 58 | 11.76 | O 69% | 0.55 | 0.46 | 0.09 | 0.37 |
| 59 | 11.82 | O 53% | 0.66 | 0.98 | 0.44 | 0.69 |
| 60 | 12.07 | O 63% | 1.69 | 1.55 | 1.35 | 1.53 |
| 61 | 12.18 | O 58% | 0.77 | 1.33 | 0.79 | 0.96 |
| 62 | 12.33 | O 52% | 0.82 | 1.00 | 0.45 | 0.76 |
| 63 | 12.38 | O 57% | 1.17 | 0.98 | 0.69 | 0.95 |
| 64 | 12.56 | O 68% | 1.21 | 1.31 | 0.69 | 1.07 |
| 65 | 12.72 | O 57% | 0.34 | 1.64 | 0.42 | 0.80 |
| 66 | 12.89 | O 64% | 1.06 | 1.18 | 0.37 | 0.87 |
| 67 | 12.93 | O 65% | 1.37 | 1.11 | 1.08 | 1.18 |
| 68 | 13.03 | O 62% | 1.26 | 1.16 | 0.51 | 0.98 |
| 69 | 13.09 | O 67% | 1.77 | 1.59 | 0.91 | 1.43 |
| 70 | 13.23 | O 64% | 1.17 | 1.00 | 1.26 | 1.14 |
| 71 | 13.37 | O 57% | 0.84 | 0.95 | −0.04 | 0.58 |
| 72 | 13.47 | O 70% | 0.72 | 1.26 | 0.43 | 0.81 |
| 73 | 13.54 | O 75% | 1.33 | 1.00 | 0.72 | 1.01 |
| 74 | 13.80 | O 57% | 1.37 | 0.99 | 0.55 | 0.97 |
| 75 | 14.00 | O 64% | 1.09 | 1.36 | 0.68 | 1.04 |
| 76 | 14.06 | O 60% | 1.38 | 1.57 | 0.66 | 1.20 |
| 77 | 14.09 | O 56% | 1.16 | 0.94 | 0.74 | 0.95 |
| 78 | 14.41 | O 68% | 0.89 | 1.27 | 0.49 | 0.88 |
| 79 | 14.52 | O 66% | 0.77 | 1.04 | 0.21 | 0.67 |
| 80 | 14.58 | O 73% | 0.76 | 0.95 | 0.37 | 0.70 |
| 81 | 14.66 | O 55% | 1.29 | 1.00 | 0.75 | 1.01 |
| 82 | 14.85 | O 72% | 0.79 | 0.44 | 0.07 | 0.43 |
| 83 | 14.96 | O 51% | 1.42 | 0.96 | 0.64 | 1.01 |
| 84 | 15.12 | O 60% | 1.26 | 1.34 | 0.60 | 1.07 |
| 85 | 15.17 | O 68% | 1.10 | 0.92 | 0.49 | 0.84 |
| 86 | 15.46 | O 71% | 1.26 | 1.24 | 0.64 | 1.05 |
| 87 | 15.58 | O 54% | 1.18 | 1.38 | 0.65 | 1.07 |
| 88 | 15.63 | O 68% | 1.19 | 0.98 | 0.61 | 0.93 |
| 89 | 15.78 | O 67% | 1.14 | 1.10 | 0.71 | 0.99 |
| 90 | 15.85 | O 60% | 1.30 | 1.35 | 0.67 | 1.11 |
| 91 | 15.98 | O 66% | 0.94 | 1.44 | 0.62 | 1.00 |
| 92 | 16.06 | O 73% | 1.42 | 0.98 | 0.84 | 1.08 |
| 93 | 16.21 | O 64% | 1.09 | 1.41 | 0.81 | 1.10 |
| 94 | 16.42 | O 61% | 1.42 | 1.16 | 0.71 | 1.10 |
| 95 | 16.67 | O 53% | 1.00 | 1.20 | 0.53 | 0.91 |
| 96 | 16.71 | O 57% | 0.70 | 1.28 | 0.52 | 0.83 |
| 97 | 16.82 | O 66% | 1.30 | 1.29 | 0.62 | 1.07 |
| 98 | 17.01 | O 66% | 1.44 | 1.33 | 1.01 | 1.26 |
| 99 | 17.19 | O 64% | 1.23 | 1.29 | 0.67 | 1.06 |
| 100 | 17.20 | O 59% | 1.08 | 1.23 | 0.57 | 0.96 |
| 101 | 17.43 | O 70% | 1.39 | 0.98 | 0.47 | 0.95 |
| 102 | 17.77 | O 76% | 0.97 | 1.33 | 0.41 | 0.90 |
| 103 | 18.03 | O 54% | 1.30 | 1.03 | 0.71 | 1.01 |
| 104 | 18.16 | O 56% | 1.15 | 1.15 | 0.32 | 0.87 |
| 105 | 18.25 | O 60% | 1.10 | 0.98 | 0.73 | 0.94 |
| 106 | 18.62 | O 76% | 1.22 | 1.32 | 0.61 | 1.05 |
| 107 | 18.75 | O 72% | 1.41 | 1.14 | 0.54 | 1.03 |
| 108 | 18.85 | O 73% | 1.26 | 1.01 | 0.70 | 0.99 |
| 109 | 19.00 | O 65% | 0.70 | 1.11 | 0.24 | 0.68 |
| 110 | 19.34 | O 67% | 1.16 | 1.15 | 0.66 | 0.99 |
| 111 | 19.68 | O 59% | 1.09 | 1.10 | 0.64 | 0.94 |
| 112 | 19.83 | O 68% | 1.09 | 0.97 | 0.52 | 0.86 |
| 113 | 19.96 | O 83% | 1.03 | 1.06 | 0.75 | 0.95 |
| 114 | 20.10 | O 79% | 1.07 | 1.45 | 0.82 | 1.11 |
| 115 | 20.23 | O 83% | 1.41 | 0.98 | 0.80 | 1.06 |
| 116 | 20.39 | O 69% | 1.46 | 1.09 | 0.89 | 1.14 |
| 117 | 20.79 | O 73% | 1.03 | 1.10 | 0.75 | 0.96 |
| 118 | 20.90 | O 82% | 1.21 | 0.98 | 0.74 | 0.98 |
| 119 | 21.05 | O 73% | 1.27 | 0.87 | 0.94 | 1.03 |
| 120 | 21.27 | O 72% | 1.05 | 0.80 | 1.01 | 0.95 |
| 121 | 21.52 | O 80% | 1.05 | 0.96 | 0.56 | 0.86 |
| 122 | 21.70 | O 77% | 1.09 | 1.07 | 0.90 | 1.02 |
| 123 | 21.72 | O 75% | 1.20 | 1.04 | 0.90 | 1.05 |
| 124 | 21.85 | O 73% | 1.26 | 1.23 | 0.83 | 1.11 |
| 125 | 22.09 | O 75% | 1.05 | 1.17 | 0.71 | 0.98 |
| 126 | 22.22 | O 73% | 1.03 | 1.31 | 0.44 | 0.93 |
| 127 | 22.49 | O 71% | 1.33 | 0.81 | 0.53 | 0.89 |
| 128 | 22.70 | O 72% | 1.00 | 0.92 | 0.71 | 0.88 |
| 129 | 22.94 | O 70% | 1.10 | 0.90 | 0.47 | 0.82 |
| 130 | 23.21 | O 80% | 0.91 | 1.04 | 0.72 | 0.89 |
| 131 | 23.30 | O 74% | 1.18 | 1.25 | 0.73 | 1.05 |
| 132 | 23.53 | O 79% | 1.16 | 1.08 | 0.66 | 0.96 |
| 133 | 23.68 | O 76% | 1.08 | 1.32 | 0.72 | 1.04 |
| 134 | 24.02 | O 75% | 1.01 | 1.10 | 0.96 | 1.02 |
| 135 | 24.16 | O 83% | 1.26 | 1.18 | 0.81 | 1.08 |
| 136 | 24.42 | O 73% | 0.98 | 1.22 | 1.09 | 1.10 |
| 137 | 24.53 | O 73% | 1.35 | 1.38 | 1.27 | 1.34 |
| 138 | 24.78 | O 72% | 1.07 | 1.06 | 1.08 | 1.07 |
| 139 | 24.94 | O 77% | 1.04 | 1.15 | 0.66 | 0.95 |
| 140 | 25.11 | O 74% | 1.27 | 1.11 | 0.85 | 1.08 |
| 141 | 25.46 | O 72% | 0.79 | 0.91 | 1.12 | 0.94 |
| 142 | 25.69 | O 76% | 0.71 | 0.90 | 0.66 | 0.76 |
| 143 | 26.89 | O 70% | 1.09 | 1.30 | 1.17 | 1.19 |
| 144 | 27.40 | O 76% | 1.06 | 1.06 | 0.68 | 0.93 |

Over the whole mesh, with the branches numbered by frequency at each wave vector:

| Branch | Range (THz) | Mean γ | Its standard deviation | Heat capacity at 300 K (k) | Mostly |
| --- | --- | --- | --- | --- | --- |
| 1 | 0.56 to 0.98 | 4.20 | 1.24 | 0.998 | Hg 95% |
| 2 | 0.62 to 1.45 | 0.66 | 0.66 | 0.996 | Hg 92% |
| 3 | 0.85 to 1.74 | 1.03 | 0.35 | 0.995 | Hg 88% |
| 4 | 1.09 to 1.95 | 0.87 | 0.41 | 0.993 | Hg 85% |
| 5 | 1.39 to 2.64 | 0.24 | 0.66 | 0.989 | Hg 73% |
| 6 | 2.04 to 3.17 | 2.18 | 1.12 | 0.984 | Y 44% |
| 7 | 2.14 to 3.38 | 1.62 | 0.67 | 0.980 | Y 51% |
| 8 | 2.73 to 3.78 | 1.12 | 0.88 | 0.976 | Y 39% |
| 9 | 3.18 to 4.16 | 1.63 | 0.66 | 0.970 | O 36% |
| 10 | 3.50 to 4.36 | 1.60 | 0.57 | 0.966 | O 42% |
| 11 | 4.01 to 4.56 | 1.13 | 0.64 | 0.961 | O 41% |
| 12 | 4.29 to 4.87 | 0.90 | 0.34 | 0.956 | O 37% |
| 13 | 4.55 to 5.17 | 0.82 | 0.32 | 0.952 | O 39% |
| 14 | 4.76 to 5.34 | 0.86 | 0.35 | 0.948 | O 39% |
| 15 | 4.99 to 5.55 | 0.91 | 0.38 | 0.943 | O 43% |
| 16 | 5.12 to 5.66 | 0.81 | 0.41 | 0.939 | O 44% |
| 17 | 5.39 to 5.85 | 0.56 | 0.44 | 0.935 | O 43% |
| 18 | 5.62 to 6.04 | 0.33 | 0.46 | 0.931 | O 41% |
| 19 | 5.77 to 6.16 | 0.15 | 0.46 | 0.927 | O 40% |
| 20 | 6.00 to 6.34 | 0.44 | 0.40 | 0.923 | O 45% |
| 21 | 6.20 to 6.53 | 0.57 | 0.30 | 0.918 | O 48% |
| 22 | 6.29 to 6.69 | 0.52 | 0.30 | 0.914 | O 50% |
| 23 | 6.48 to 6.90 | 0.58 | 0.24 | 0.910 | O 49% |
| 24 | 6.65 to 7.06 | 0.58 | 0.25 | 0.905 | O 49% |
| 25 | 6.83 to 7.30 | 0.64 | 0.22 | 0.901 | O 48% |
| 26 | 7.02 to 7.39 | 0.61 | 0.20 | 0.897 | O 46% |
| 27 | 7.17 to 7.54 | 0.58 | 0.17 | 0.892 | O 47% |
| 28 | 7.34 to 7.67 | 0.59 | 0.17 | 0.888 | O 49% |
| 29 | 7.45 to 7.89 | 0.58 | 0.19 | 0.883 | O 49% |
| 30 | 7.67 to 8.00 | 0.59 | 0.18 | 0.879 | O 50% |
| 31 | 7.82 to 8.14 | 0.65 | 0.21 | 0.875 | O 50% |
| 32 | 7.92 to 8.26 | 0.69 | 0.23 | 0.871 | O 50% |
| 33 | 8.02 to 8.40 | 0.72 | 0.20 | 0.868 | O 49% |
| 34 | 8.17 to 8.51 | 0.69 | 0.17 | 0.864 | O 50% |
| 35 | 8.29 to 8.68 | 0.73 | 0.19 | 0.861 | O 51% |
| 36 | 8.43 to 8.80 | 0.75 | 0.17 | 0.856 | O 48% |
| 37 | 8.58 to 8.96 | 0.73 | 0.17 | 0.852 | O 49% |
| 38 | 8.66 to 9.11 | 0.75 | 0.14 | 0.848 | Al 49% |
| 39 | 8.79 to 9.20 | 0.77 | 0.17 | 0.844 | Al 51% |
| 40 | 8.93 to 9.31 | 0.75 | 0.14 | 0.839 | O 49% |
| 41 | 9.06 to 9.50 | 0.68 | 0.17 | 0.834 | O 49% |
| 42 | 9.30 to 9.66 | 0.67 | 0.15 | 0.829 | O 50% |
| 43 | 9.46 to 9.87 | 0.70 | 0.14 | 0.824 | O 49% |
| 44 | 9.55 to 9.97 | 0.81 | 0.17 | 0.819 | O 50% |
| 45 | 9.67 to 10.09 | 0.76 | 0.14 | 0.814 | O 51% |
| 46 | 9.84 to 10.30 | 0.75 | 0.17 | 0.809 | O 52% |
| 47 | 10.07 to 10.41 | 0.76 | 0.15 | 0.804 | O 53% |
| 48 | 10.20 to 10.51 | 0.77 | 0.15 | 0.799 | O 54% |
| 49 | 10.35 to 10.65 | 0.69 | 0.14 | 0.795 | O 55% |
| 50 | 10.49 to 10.75 | 0.71 | 0.13 | 0.791 | O 55% |
| 51 | 10.61 to 10.85 | 0.71 | 0.12 | 0.787 | O 56% |
| 52 | 10.70 to 10.97 | 0.74 | 0.14 | 0.782 | O 56% |
| 53 | 10.86 to 11.13 | 0.71 | 0.14 | 0.778 | O 58% |
| 54 | 11.02 to 11.26 | 0.67 | 0.13 | 0.773 | O 58% |
| 55 | 11.12 to 11.40 | 0.67 | 0.13 | 0.768 | O 59% |
| 56 | 11.29 to 11.56 | 0.71 | 0.12 | 0.763 | O 60% |
| 57 | 11.45 to 11.69 | 0.70 | 0.16 | 0.758 | O 61% |
| 58 | 11.58 to 11.89 | 0.74 | 0.16 | 0.753 | O 62% |
| 59 | 11.63 to 12.06 | 0.78 | 0.14 | 0.749 | O 60% |
| 60 | 11.78 to 12.17 | 0.79 | 0.15 | 0.744 | O 61% |
| 61 | 11.90 to 12.30 | 0.79 | 0.12 | 0.739 | O 60% |
| 62 | 12.10 to 12.41 | 0.84 | 0.13 | 0.734 | O 62% |
| 63 | 12.21 to 12.54 | 0.89 | 0.11 | 0.729 | O 60% |
| 64 | 12.38 to 12.67 | 0.93 | 0.10 | 0.723 | O 63% |
| 65 | 12.53 to 12.82 | 0.97 | 0.15 | 0.718 | O 64% |
| 66 | 12.67 to 12.95 | 1.00 | 0.16 | 0.713 | O 64% |
| 67 | 12.76 to 13.04 | 1.00 | 0.13 | 0.709 | O 65% |
| 68 | 12.89 to 13.22 | 1.00 | 0.14 | 0.704 | O 65% |
| 69 | 13.02 to 13.31 | 0.99 | 0.12 | 0.700 | O 66% |
| 70 | 13.17 to 13.43 | 0.93 | 0.14 | 0.695 | O 66% |
| 71 | 13.32 to 13.54 | 0.88 | 0.13 | 0.689 | O 66% |
| 72 | 13.48 to 13.71 | 0.84 | 0.12 | 0.685 | O 66% |
| 73 | 13.57 to 13.90 | 0.91 | 0.11 | 0.680 | O 65% |
| 74 | 13.76 to 14.04 | 0.91 | 0.10 | 0.674 | O 64% |
| 75 | 13.89 to 14.20 | 0.95 | 0.10 | 0.669 | O 64% |
| 76 | 14.01 to 14.31 | 0.98 | 0.11 | 0.663 | O 63% |
| 77 | 14.11 to 14.41 | 0.98 | 0.10 | 0.658 | O 61% |
| 78 | 14.28 to 14.57 | 0.96 | 0.09 | 0.653 | O 63% |
| 79 | 14.45 to 14.70 | 0.93 | 0.11 | 0.648 | O 64% |
| 80 | 14.58 to 14.80 | 0.89 | 0.12 | 0.643 | O 66% |
| 81 | 14.72 to 14.93 | 0.85 | 0.15 | 0.639 | O 66% |
| 82 | 14.81 to 15.05 | 0.84 | 0.15 | 0.635 | O 64% |
| 83 | 14.92 to 15.17 | 0.92 | 0.14 | 0.630 | O 63% |
| 84 | 15.07 to 15.27 | 0.96 | 0.08 | 0.626 | O 64% |
| 85 | 15.18 to 15.43 | 0.95 | 0.08 | 0.621 | O 64% |
| 86 | 15.30 to 15.56 | 0.99 | 0.09 | 0.616 | O 66% |
| 87 | 15.45 to 15.66 | 1.01 | 0.11 | 0.611 | O 63% |
| 88 | 15.60 to 15.82 | 1.07 | 0.10 | 0.606 | O 63% |
| 89 | 15.70 to 15.94 | 1.01 | 0.07 | 0.601 | O 64% |
| 90 | 15.86 to 16.12 | 1.03 | 0.08 | 0.596 | O 62% |
| 91 | 15.96 to 16.30 | 1.04 | 0.08 | 0.590 | O 62% |
| 92 | 16.08 to 16.45 | 1.05 | 0.11 | 0.585 | O 63% |
| 93 | 16.26 to 16.63 | 1.05 | 0.11 | 0.579 | O 64% |
| 94 | 16.44 to 16.75 | 1.09 | 0.09 | 0.574 | O 61% |
| 95 | 16.56 to 16.92 | 1.04 | 0.09 | 0.568 | O 63% |
| 96 | 16.69 to 17.07 | 1.02 | 0.08 | 0.562 | O 61% |
| 97 | 16.88 to 17.25 | 1.02 | 0.08 | 0.557 | O 63% |
| 98 | 17.02 to 17.38 | 1.01 | 0.09 | 0.551 | O 61% |
| 99 | 17.08 to 17.64 | 0.97 | 0.10 | 0.545 | O 58% |
| 100 | 17.32 to 17.77 | 0.96 | 0.07 | 0.539 | O 59% |
| 101 | 17.50 to 17.94 | 0.95 | 0.08 | 0.532 | O 60% |
| 102 | 17.77 to 18.04 | 0.92 | 0.10 | 0.526 | O 63% |
| 103 | 17.90 to 18.29 | 0.92 | 0.08 | 0.520 | O 62% |
| 104 | 18.09 to 18.50 | 0.92 | 0.07 | 0.513 | O 64% |
| 105 | 18.34 to 18.70 | 0.92 | 0.07 | 0.504 | O 65% |
| 106 | 18.52 to 18.78 | 0.93 | 0.08 | 0.499 | O 66% |
| 107 | 18.68 to 18.95 | 0.92 | 0.08 | 0.493 | O 67% |
| 108 | 18.86 to 19.17 | 0.88 | 0.06 | 0.488 | O 68% |
| 109 | 19.00 to 19.31 | 0.95 | 0.09 | 0.481 | O 66% |
| 110 | 19.22 to 19.54 | 0.94 | 0.08 | 0.474 | O 69% |
| 111 | 19.48 to 19.81 | 0.94 | 0.07 | 0.466 | O 72% |
| 112 | 19.71 to 20.01 | 1.01 | 0.08 | 0.458 | O 76% |
| 113 | 19.85 to 20.15 | 1.02 | 0.06 | 0.452 | O 79% |
| 114 | 20.06 to 20.32 | 1.06 | 0.06 | 0.448 | O 78% |
| 115 | 20.24 to 20.52 | 1.04 | 0.06 | 0.442 | O 77% |
| 116 | 20.38 to 20.75 | 1.00 | 0.07 | 0.436 | O 77% |
| 117 | 20.63 to 20.92 | 0.97 | 0.06 | 0.428 | O 79% |
| 118 | 20.78 to 21.07 | 0.99 | 0.05 | 0.423 | O 77% |
| 119 | 20.95 to 21.27 | 1.03 | 0.06 | 0.419 | O 77% |
| 120 | 21.09 to 21.44 | 0.98 | 0.05 | 0.414 | O 75% |
| 121 | 21.27 to 21.64 | 0.95 | 0.06 | 0.407 | O 76% |
| 122 | 21.54 to 21.81 | 0.98 | 0.05 | 0.400 | O 78% |
| 123 | 21.73 to 21.97 | 1.01 | 0.05 | 0.394 | O 74% |
| 124 | 21.88 to 22.15 | 1.04 | 0.05 | 0.388 | O 74% |
| 125 | 22.08 to 22.36 | 0.96 | 0.05 | 0.383 | O 74% |
| 126 | 22.24 to 22.63 | 0.88 | 0.06 | 0.377 | O 75% |
| 127 | 22.39 to 22.72 | 0.89 | 0.06 | 0.372 | O 75% |
| 128 | 22.58 to 22.97 | 0.92 | 0.05 | 0.366 | O 73% |
| 129 | 22.85 to 23.21 | 0.96 | 0.06 | 0.358 | O 74% |
| 130 | 23.10 to 23.37 | 0.97 | 0.05 | 0.353 | O 76% |
| 131 | 23.30 to 23.57 | 0.97 | 0.04 | 0.348 | O 77% |
| 132 | 23.48 to 23.75 | 1.01 | 0.07 | 0.342 | O 77% |
| 133 | 23.68 to 23.95 | 1.02 | 0.08 | 0.337 | O 76% |
| 134 | 23.80 to 24.17 | 1.00 | 0.09 | 0.331 | O 75% |
| 135 | 24.11 to 24.52 | 1.05 | 0.10 | 0.323 | O 76% |
| 136 | 24.30 to 24.66 | 1.10 | 0.11 | 0.317 | O 76% |
| 137 | 24.55 to 24.96 | 1.04 | 0.11 | 0.312 | O 74% |
| 138 | 24.73 to 25.11 | 1.09 | 0.10 | 0.306 | O 73% |
| 139 | 24.92 to 25.40 | 1.01 | 0.06 | 0.300 | O 73% |
| 140 | 25.09 to 25.61 | 0.99 | 0.09 | 0.294 | O 73% |
| 141 | 25.45 to 25.96 | 0.92 | 0.09 | 0.286 | O 73% |
| 142 | 25.69 to 26.93 | 0.87 | 0.10 | 0.274 | O 70% |
| 143 | 26.73 to 27.41 | 1.04 | 0.09 | 0.257 | O 69% |
| 144 | 27.42 to 28.20 | 0.99 | 0.04 | 0.238 | O 72% |

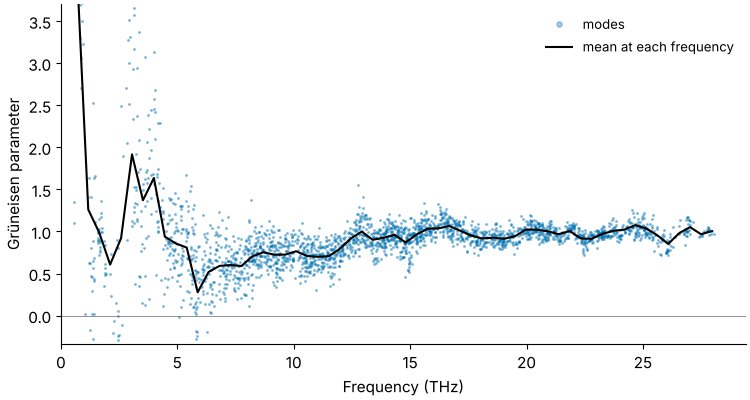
The volume Grüneisen parameters of 2,500 modes of S17 picked at random from the mesh, of which 24 lie outside the plot. A positive one softens as the crystal swells. Modes with a negative one hold 1.6% of the heat capacity at 300 K.

#### Expansion to first order

Warming at a fixed cell builds up a thermal pressure, positive in compression, whose slope with temperature is Σ c·γᵢ/V over the modes, where c is a mode's heat capacity. Letting the cell yield turns that into α = S·Σ c·γ/V. At 300 K, Cv = 1.9945 k per atom and V = 10.345 Å³ per atom, so Cv/V = 2.6620 MPa/K.

| Direction | γ, weighted by heat capacity | Thermal pressure's slope (MPa/K) | α (10⁻⁶/K) |
| --- | --- | --- | --- |
| xx | 1.030 | 2.743 | 5.61 |
| yy | 1.107 | 2.947 | 6.52 |
| zz | 0.554 | 1.475 | 3.16 |
| yz | 0.015 | 0.040 | 0.79 |
| xz | −0.154 | −0.409 | −7.63 |
| xy | −0.011 | −0.028 | 0.75 |

The first three add up to a volume coefficient of 15.3×10⁻⁶/K, and the shears are engineering strains. The tensor's principal values are 0.3, 6.6, 8.4×10⁻⁶/K. Zero-point motion alone swells the static cell by 0.80% in volume. The heat capacity at constant pressure adds T·V·α·C·α, which is 0.0095 k per atom at 300 K.

| T (K) | γ = αBV/Cv | α along a (10⁻⁶/K) | along b | along c | α volume | Volume over the static one (%) | Cp (J/(K mol of atoms)) |
| --- | --- | --- | --- | --- | --- | --- | --- |
| 30 | 1.727 | −0.04 | 0.58 | 0.93 | 1.36 | 0.800 | 0.688 |
| 40 | 1.464 | 0.16 | 0.77 | 1.07 | 1.80 | 0.802 | 1.075 |
| 50 | 1.279 | 0.41 | 0.95 | 1.20 | 2.25 | 0.804 | 1.534 |
| 75 | 1.002 | 1.03 | 1.46 | 1.50 | 3.42 | 0.811 | 2.977 |
| 100 | 0.881 | 1.64 | 2.06 | 1.83 | 4.75 | 0.821 | 4.706 |
| 125 | 0.830 | 2.26 | 2.71 | 2.18 | 6.23 | 0.835 | 6.553 |
| 150 | 0.809 | 2.86 | 3.38 | 2.55 | 7.78 | 0.852 | 8.395 |
| 200 | 0.799 | 3.98 | 4.61 | 3.28 | 10.75 | 0.899 | 11.763 |
| 250 | 0.800 | 4.89 | 5.61 | 3.93 | 13.28 | 0.959 | 14.518 |
| 300 | 0.804 | 5.61 | 6.39 | 4.46 | 15.28 | 1.030 | 16.663 |
| 350 | 0.807 | 6.15 | 6.98 | 4.88 | 16.83 | 1.111 | 18.307 |
| 400 | 0.809 | 6.57 | 7.42 | 5.21 | 18.03 | 1.198 | 19.568 |
| 450 | 0.811 | 6.89 | 7.77 | 5.47 | 18.95 | 1.291 | 20.546 |
| 500 | 0.813 | 7.14 | 8.04 | 5.68 | 19.67 | 1.387 | 21.314 |
| 600 | 0.815 | 7.49 | 8.41 | 5.97 | 20.70 | 1.590 | 22.422 |
| 700 | 0.816 | 7.72 | 8.66 | 6.16 | 21.37 | 1.800 | 23.166 |
| 800 | 0.817 | 7.87 | 8.83 | 6.30 | 21.83 | 2.016 | 23.694 |
| 900 | 0.818 | 7.98 | 8.95 | 6.39 | 22.15 | 2.236 | 24.086 |
| 1000 | 0.818 | 8.06 | 9.03 | 6.46 | 22.39 | 2.459 | 24.389 |

Under 30 K the mesh is too coarse for the few modes that count.

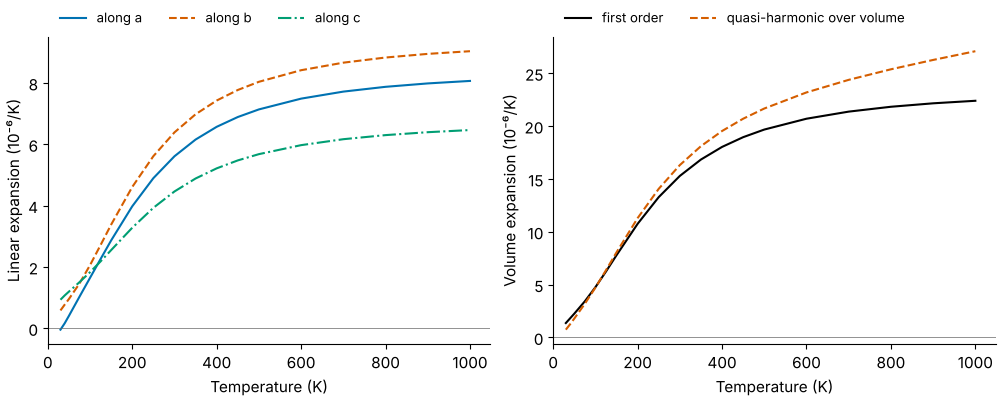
The coefficients of thermal expansion of S17, along the conventional cell's axes to first order (left) and of its volume (right). The quasi-harmonic curve ends where its least free energy leaves the volumes in the fit, or at 1,000 K.

#### The quasi-harmonic approximation over volume

At each of these volumes the cell's shape and the atoms were relaxed in the static potential, and the phonons were calculated again. Energies are in meV per atom, the static one being measured from the static minimum.

| Change (%) | Volume (Å³/atom) | Static energy | Static pressure (GPa) | Lowest mode (THz) | Mean (THz) | Phonons' free energy at 0 K | 300 K | 600 K | 900 K | In the fit |
| --- | --- | --- | --- | --- | --- | --- | --- | --- | --- | --- |
| −3.5 | 9.983 | 6.13 | 5.728 | 0.59 | 14.354 | 89.04 | 71.47 | 6.96 | −92.35 | no |
| −2.0 | 10.138 | 1.91 | 3.045 | 0.58 | 14.145 | 87.75 | 69.74 | 4.25 | −96.17 | yes |
| −1.0 | 10.241 | 0.46 | 1.454 | 0.56 | 14.016 | 86.95 | 68.65 | 2.54 | −98.59 | yes |
| 0.0 | 10.345 | 0.00 | 0.000 | 0.56 | 13.899 | 86.22 | 67.75 | 1.18 | −100.49 | yes |
| 1.0 | 10.448 | 0.44 | −1.344 | 0.53 | 13.784 | 85.51 | 66.78 | −0.34 | −102.64 | yes |
| 2.0 | 10.552 | 1.71 | −2.602 | 0.54 | 13.675 | 84.83 | 65.97 | −1.56 | −104.35 | yes |
| 3.5 | 10.707 | 5.14 | −4.453 | 0.52 | 13.504 | 83.77 | 64.62 | −3.67 | −107.32 | yes |
| 5.0 | 10.862 | 10.30 | −6.191 | 0.51 | 13.335 | 82.72 | 63.19 | −5.94 | −110.56 | yes |
| 7.0 | 11.069 | 19.67 | −8.274 | 0.50 | 13.120 | 81.39 | 61.20 | −9.21 | −115.24 | yes |
| 9.5 | 11.327 | 34.41 | −9.397 | 0.31 | 12.991 | 80.59 | 60.10 | −11.00 | −117.80 | no |

Modes that are imaginary or under 0.1 THz are left out of the sums, and take their entropy with them. So the fit uses the longest run of volumes round the static one in which a real lowest mode keeps a third of its frequency, the share that is left out changes by under 0.05%, the cell relaxed, and the results lie on smooth curves.

The static energy is fitted by a third-order Birch–Murnaghan curve, which gives the calculated pressures within 0.11 GPa, and the phonons' free energy by a parabola, which misses it at 300 K by at most 0.101 meV per atom. Their sum F is least at the equilibrium volume. There B = V·∂²F/∂V², α = (∂s/∂V)/B with s the entropy, and Cp = Cv + T·V·B·α².

| T (K) | Volume (Å³/atom) | B (GPa) | α volume (10⁻⁶/K) | The same to first order | Cp (J/(K mol of atoms)) |
| --- | --- | --- | --- | --- | --- |
| 0 | 10.4318 | 136.4 | 0.0 | 0.0 | 0.000 |
| 50 | 10.4323 | 136.3 | 1.8 | 2.2 | 1.549 |
| 75 | 10.4327 | 136.2 | 3.2 | 3.4 | 3.003 |
| 100 | 10.4339 | 136.0 | 4.7 | 4.8 | 4.746 |
| 125 | 10.4353 | 135.7 | 6.4 | 6.2 | 6.608 |
| 150 | 10.4371 | 135.4 | 8.1 | 7.8 | 8.462 |
| 200 | 10.4423 | 134.8 | 11.3 | 10.8 | 11.846 |
| 250 | 10.4488 | 134.0 | 14.1 | 13.3 | 14.606 |
| 300 | 10.4567 | 133.2 | 16.3 | 15.3 | 16.748 |
| 350 | 10.4658 | 132.3 | 18.1 | 16.8 | 18.387 |
| 400 | 10.4758 | 131.5 | 19.5 | 18.0 | 19.643 |
| 450 | 10.4863 | 130.6 | 20.7 | 18.9 | 20.615 |
| 500 | 10.4974 | 129.7 | 21.7 | 19.7 | 21.378 |
| 600 | 10.5209 | 127.9 | 23.2 | 20.7 | 22.479 |
| 700 | 10.5461 | 126.0 | 24.4 | 21.4 | 23.222 |
| 800 | 10.5724 | 124.2 | 25.4 | 21.8 | 23.753 |
| 900 | 10.5996 | 122.3 | 26.3 | 22.2 | 24.154 |
| 1000 | 10.6280 | 120.3 | 27.1 | 22.4 | 24.471 |

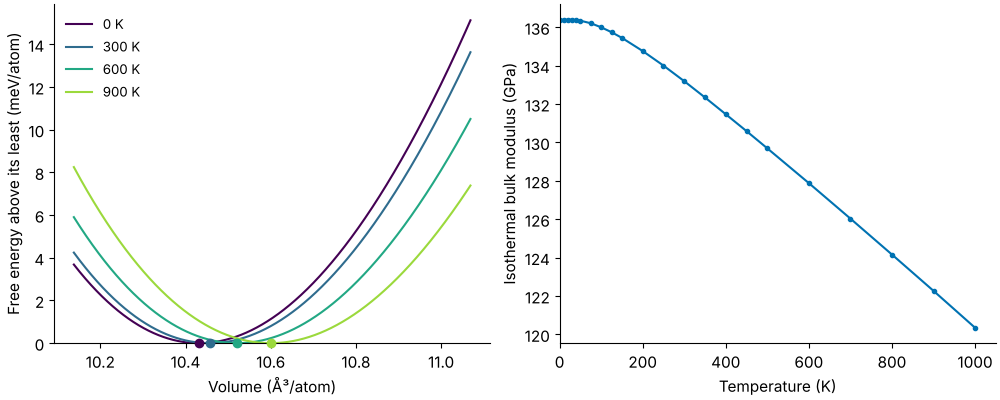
The fitted quasi-harmonic free energy of S17 against volume, each curve measured from its own lowest value, with a dot on each minimum that lies inside the range (left). The bulk modulus is the curvature at the minimum (right).

#### Error bars

The first-order calculation was repeated with a supercell of 1728 atoms, a mesh of 6×6×4 and strains of ±1.0%. Its lowest mode is 0.67 THz. At 300 K the two runs give the following.

| Run | α along a (10⁻⁶/K) | along b | along c | α volume | γ = αBV/Cv | Static B (GPa) | Cp (J/(K mol of atoms)) | Entropy (J/(K mol of atoms)) |
| --- | --- | --- | --- | --- | --- | --- | --- | --- |
| Main | 5.61 | 6.39 | 4.46 | 15.28 | 0.80 | 139.97 | 16.66 | 14.11 |
| Repeated | 5.47 | 6.53 | 4.53 | 15.42 | 0.81 | 140.16 | 16.66 | 14.11 |

The fit over volume was repeated without an outer volume.

| Fit | B (GPa) | α volume (10⁻⁶/K) |
| --- | --- | --- |
| All volumes | 133.19 | 16.31 |
| Without the smallest | 130.03 | 15.48 |
| Without the largest | 135.87 | 15.93 |

| Value | Source | Arithmetic | Change |
| --- | --- | --- | --- |
| Volume expansion, first order (10⁻⁶/K) | supercell, mesh and strain | 15.42 − 15.28 | 0.14 |
| Volume expansion, first order (10⁻⁶/K) | the two theories | 16.31 − 15.28 | 1.03 |
| Volume expansion, quasi-harmonic over volume (10⁻⁶/K) | the two theories | 15.28 − 16.31 | −1.03 |
| Volume expansion, quasi-harmonic over volume (10⁻⁶/K) | the fit's range | 15.48 − 16.31 | −0.83 |
| Grüneisen parameter, αBV/Cv | supercell, mesh and strain | 0.81 − 0.80 | 0.01 |
| Grüneisen parameter, αBV/Cv | the two theories | 1.03 × 0.0526, which is BV/Cv in 10⁶ K | 0.05 |
| Cp (J/(K mol of atoms)) | supercell, mesh and strain | 16.66 − 16.66 | 0.00 |
| Cp (J/(K mol of atoms)) | the expansion's bar | 2 × 1.04/15.28 × 0.08, which is Cp − Cv | 0.01 |
| Vibrational entropy (J/(K mol of atoms)) | supercell, mesh and strain | 14.11 − 14.11 | 0.00 |
| Static bulk modulus (GPa) | supercell, mesh and strain | 140.16 − 139.97 | 0.19 |
| Bulk modulus, quasi-harmonic over volume (GPa) | the fit's range | 130.03 − 133.19 | −3.16 |

A value's bar is the root of the sum of the squares of its changes, and at least one in the last place that is printed.

### The polymorph's values

| At 300 K | Value | Error bar | The bar covers |
| --- | --- | --- | --- |
| Volume expansion, first order (10⁻⁶/K) | 15.3 | ±1.0 | supercell, mesh and strain; the two theories |
| Volume expansion, quasi-harmonic over volume (10⁻⁶/K) | 16.3 | ±1.3 | the two theories; the fit's range |
| Grüneisen parameter, αBV/Cv | 0.80 | ±0.05 | supercell, mesh and strain; the two theories |
| Cp (J/(K mol of atoms)) | 16.66 | ±0.01 | supercell, mesh and strain; the expansion's bar |
| Vibrational entropy (J/(K mol of atoms)) | 14.11 | ±0.01 | supercell, mesh and strain |
| Static bulk modulus (GPa) | 140.0 | ±0.2 | supercell, mesh and strain |
| Bulk modulus, quasi-harmonic over volume (GPa) | 133.2 | ±3.2 | the fit's range |
| Cp (J/(g K)) | 0.565 | ±0.001 | supercell, mesh and strain; the expansion's bar |
| Debye temperature of the hot limit, from the mean square frequency (K) | 953 | not calculated | nothing |

The linear expansion of S17 at 300 K, to first order and in 10⁻⁶/K, is:

| Run | Along a | Along b | Along c | Least principal value | Middle | Greatest |
| --- | --- | --- | --- | --- | --- | --- |
| Main | 5.6 | 6.4 | 4.5 | 0.3 | 6.6 | 8.4 |
| Repeated with other settings | 5.5 | 6.5 | 4.5 | 0.5 | 6.7 | 8.2 |

As a test, six supercells were drawn from the harmonic phonons' own distribution of displacements, with zero-point motion. This is the rms force that the harmonic constants miss in them, as a share of the whole, at the first of 100, 300 and 600 K where it passes 40%. The test's supercell is smaller than the phonons', and has harmonic constants of its own. A large share need not shift an element's mean frequency much.

| T (K) | All atoms of S17 | O | Al | Sc | Y | Hg |
| --- | --- | --- | --- | --- | --- | --- |
| 300 | 21% | 19% | 20% | 26% | 25% | 40% |

No bar covers anharmonicity beyond the quasi-harmonic level or the functional's error. For Hg in S17 40% of the rms force isn't harmonic at 300 K, so that element's motion is rough from there. No separate long-range electric term is added to the phonons, so the splitting of longitudinal from transverse optical modes is missing at Γ and rough near it. Values above room temperature assume that the phase survives.

The route over volume fits a parabola to the phonons' free energy and entropy. On the same volumes, other polynomials give:

| T (K) | Fit | Volume expansion (10⁻⁶/K) | Bulk modulus (GPa) |
| --- | --- | --- | --- |
| 300 | Parabola, as above | 16.3 | 133.2 |
| 300 | Cubic | 14.6 | 137.8 |
| 300 | Quartic | 14.2 | 136.5 |

So these quasi-harmonic values hang on the fit's order, which no bar covers. The higher orders also follow the noise more, so they don't replace the parabola's.

## Inelastic neutron scattering of polymorph S17

The phonons here are calculated in the learned interatomic potential that was used for the structure search.

A neutron that creates a phonon loses that phonon's energy, so the scattering at each momentum transfer Q maps the spectrum. For one mode of angular frequency ω and eigenvector e, the strength is |Σ b·exp(−Q·U·Q/2)·(Q·e)/√m|²·(n + 1)·ħ/(2ω). Σ runs over the primitive cell's N atoms, b is the natural element's coherent scattering length in pymatgen's table, U the atom's mean square displacement, m its mass and n the mode's occupation. The dynamical matrix is taken at Q with the atoms' positions in its phases, so e already holds the phase factor through which the atoms interfere. S(Q, E) is the sum of the strengths in an energy bin, averaged over the directions of Q, and divided by N and by the bin's width. Modes under 0.1 THz are left out.

### Polymorph S17

The phonons are the learned potential's, from a supercell of 3408 atoms. In each of 40 shells of Q, 0.25 1/Å thick, 100 vectors were drawn at random. The table gives S(Q, E) in thousandths of fm² per meV and atom, averaged over ranges of Q in 1/Å. Empty rows are skipped. Below the optical modes the scattering comes from few of the vectors, and is the least sure. Warming fills the low modes, but its thermal factor also weakens every one-phonon line, so the warm spectrum can lie under the cold one at high energies.

| Energy (meV) | 20 K, Q 0 to 2 | 20 K, Q 2 to 4 | 20 K, Q 4 to 6 | 20 K, Q 6 to 8 | 20 K, Q 8 to 10 | 300 K, Q 2 to 10 |
| --- | --- | --- | --- | --- | --- | --- |
| 0.0 to 2.6 | 0.1 | 0.4 | 3.5 | 5.3 | 6.2 | 27.6 |
| 2.6 to 5.3 | 1.6 | 16.3 | 42.4 | 74.8 | 112.5 | 194.3 |
| 5.3 to 7.9 | 2.0 | 18.4 | 48.3 | 87.6 | 141.5 | 192.2 |
| 7.9 to 10.5 | 0.5 | 6.9 | 15.8 | 30.9 | 47.4 | 58.6 |
| 10.5 to 13.2 | 0.7 | 6.6 | 18.0 | 32.5 | 48.7 | 55.9 |
| 13.2 to 15.8 | 0.8 | 7.4 | 19.7 | 39.8 | 56.0 | 58.7 |
| 15.8 to 18.5 | 0.9 | 9.4 | 26.6 | 50.5 | 69.2 | 66.0 |
| 18.5 to 21.1 | 1.0 | 9.9 | 29.0 | 50.7 | 78.5 | 64.8 |
| 21.1 to 23.7 | 1.0 | 9.4 | 28.8 | 50.2 | 77.1 | 59.0 |
| 23.7 to 26.4 | 1.0 | 9.5 | 27.4 | 49.8 | 67.4 | 50.7 |
| 26.4 to 29.0 | 0.8 | 8.9 | 25.9 | 46.1 | 66.8 | 47.5 |
| 29.0 to 31.6 | 0.8 | 9.3 | 25.1 | 46.4 | 65.5 | 45.2 |
| 31.6 to 34.3 | 0.9 | 9.4 | 26.1 | 47.9 | 66.9 | 44.7 |
| 34.3 to 36.9 | 0.8 | 8.9 | 23.2 | 43.1 | 62.4 | 39.6 |
| 36.9 to 39.5 | 0.6 | 6.9 | 18.6 | 34.7 | 51.1 | 31.3 |
| 39.5 to 42.2 | 0.6 | 6.6 | 18.0 | 33.1 | 49.9 | 29.4 |
| 42.2 to 44.8 | 0.8 | 7.9 | 21.5 | 37.9 | 57.0 | 33.2 |
| 44.8 to 47.5 | 0.7 | 7.6 | 19.3 | 35.8 | 54.0 | 30.7 |
| 47.5 to 50.1 | 0.8 | 7.3 | 19.9 | 35.8 | 53.3 | 30.1 |
| 50.1 to 52.7 | 0.8 | 6.8 | 18.2 | 32.8 | 49.9 | 27.5 |
| 52.7 to 55.4 | 0.8 | 7.2 | 19.1 | 33.6 | 53.1 | 28.5 |
| 55.4 to 58.0 | 0.8 | 6.5 | 16.9 | 30.4 | 46.0 | 25.0 |
| 58.0 to 60.6 | 0.7 | 6.1 | 15.2 | 27.5 | 42.9 | 22.7 |
| 60.6 to 63.3 | 0.9 | 6.5 | 16.9 | 31.1 | 48.2 | 25.0 |
| 63.3 to 65.9 | 0.8 | 5.8 | 14.9 | 26.7 | 41.1 | 21.6 |
| 65.9 to 68.6 | 0.7 | 4.9 | 12.2 | 22.8 | 35.2 | 18.2 |
| 68.6 to 71.2 | 0.7 | 4.3 | 11.9 | 19.8 | 31.2 | 16.2 |
| 71.2 to 73.8 | 0.6 | 3.6 | 9.4 | 16.6 | 26.9 | 13.5 |
| 73.8 to 76.5 | 0.5 | 3.2 | 8.1 | 14.5 | 23.3 | 11.7 |
| 76.5 to 79.1 | 0.7 | 3.9 | 10.2 | 19.3 | 30.8 | 15.2 |
| 79.1 to 81.7 | 0.6 | 2.8 | 6.9 | 13.1 | 20.5 | 10.2 |
| 81.7 to 84.4 | 0.9 | 4.0 | 10.2 | 18.8 | 29.7 | 14.7 |
| 84.4 to 87.0 | 0.8 | 3.6 | 9.4 | 17.0 | 28.6 | 13.7 |
| 87.0 to 89.6 | 0.7 | 3.3 | 7.8 | 14.3 | 23.7 | 11.4 |
| 89.6 to 92.3 | 0.7 | 3.2 | 8.4 | 15.8 | 23.3 | 11.7 |
| 92.3 to 94.9 | 0.7 | 2.7 | 7.0 | 13.2 | 21.1 | 10.1 |
| 94.9 to 97.6 | 0.7 | 3.1 | 7.4 | 14.9 | 22.4 | 10.9 |
| 97.6 to 100.2 | 0.5 | 2.5 | 6.1 | 11.9 | 17.6 | 8.6 |
| 100.2 to 102.8 | 0.6 | 2.6 | 6.0 | 12.0 | 18.2 | 8.8 |
| 102.8 to 105.5 | 0.5 | 2.4 | 5.5 | 10.6 | 16.6 | 7.9 |
| 105.5 to 108.1 | 0.2 | 1.2 | 3.1 | 5.8 | 9.2 | 4.3 |
| 108.1 to 110.7 | 0.1 | 0.4 | 1.0 | 2.0 | 3.2 | 1.5 |
| 110.7 to 113.4 | 0.1 | 0.7 | 1.8 | 3.5 | 5.0 | 2.5 |
| 113.4 to 116.0 | 0.1 | 0.7 | 1.7 | 3.2 | 4.9 | 2.4 |
| 116.0 to 118.6 | 0.0 | 0.0 | 0.1 | 0.1 | 0.3 | 0.1 |

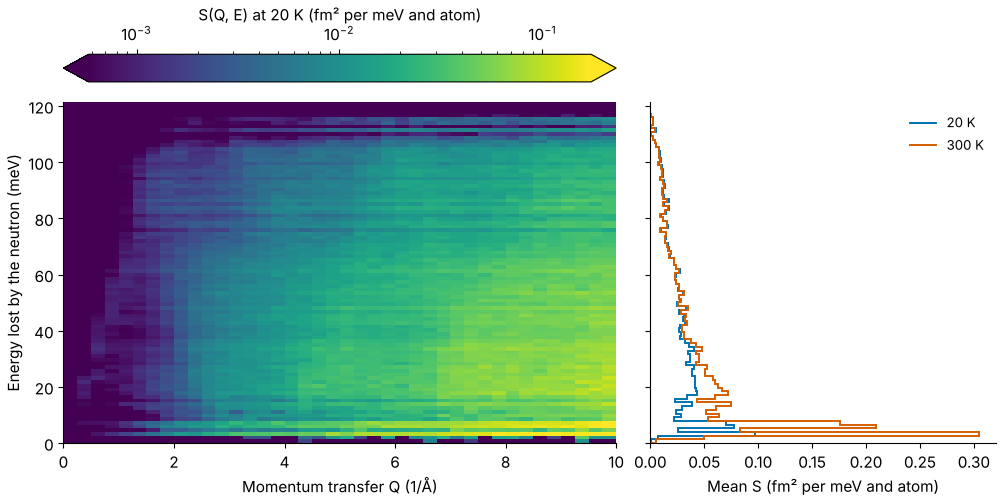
The coherent one-phonon scattering by a powder of S17 at 20 K (left, on a logarithmic scale), and its mean over Q from 2 to 10 1/Å at two temperatures (right). The speckle comes from sampling 100 vectors in each shell of Q.

These are the peaks of the mean spectrum at 20 K. A peak is a bin, 1.32 meV wide, that stands over three combined standard errors above the dip between it and any higher one. The search starts after the first bin that lies wholly above 0.1 THz, and at most the ten highest are listed.

| Energy (meV) | THz | S (fm² per meV and atom) | Standard error of S over ten batches of directions |
| --- | --- | --- | --- |
| 3.3 | 0.80 | 0.0972 | ±0.0023 |
| 5.9 | 1.43 | 0.0780 | ±0.0019 |
| 9.9 | 2.39 | 0.0288 | ±0.0009 |
| 13.8 | 3.35 | 0.0383 | ±0.0007 |
| 17.8 | 4.30 | 0.0435 | ±0.0011 |
| 27.0 | 6.53 | 0.0406 | ±0.0005 |
| 33.6 | 8.13 | 0.0402 | ±0.0003 |
| 42.8 | 10.36 | 0.0318 | ±0.0006 |
| 48.1 | 11.63 | 0.0334 | ±0.0005 |
| 53.4 | 12.91 | 0.0305 | ±0.0002 |

### Limits

As a test, six supercells were drawn from the harmonic phonons' own distribution of displacements, with zero-point motion. This is the rms force that the harmonic constants miss in them, as a share of the whole, at the first of 100, 300 and 600 K where it passes 40%. The test's supercell is smaller than the phonons', and has harmonic constants of its own. A large share need not shift an element's mean frequency much.

| T (K) | All atoms of S17 | O | Al | Sc | Y | Hg |
| --- | --- | --- | --- | --- | --- | --- |
| 300 | 21% | 19% | 20% | 26% | 25% | 40% |

The bars cover the sampling alone. Incoherent scattering, absorption, scattering by several phonons and the modes' widths are left out, as is which Q and E an instrument can reach. For Hg in S17 40% of the rms force isn't harmonic at 300 K, so that element's motion is rough from there. No separate long-range electric term is added to the phonons, so the splitting of longitudinal from transverse optical modes is missing at Γ and rough near it. Neutrons are strongly absorbed by natural Hg, and that absorption is left out.

## Powder patterns and thermal motion of polymorph S17

DFT here is VASP in r²SCAN+rVV10.

The phonons here are calculated in the learned interatomic potential that was used for the structure search.

A powder pattern is how a laboratory would recognise the phase. The lines' places follow from the cell by Bragg's law, λ = 2d sin θ, and their strengths from the structure factor F = Σ f·exp(−2π² g·U·g)·exp(2πi g·r), summed over the atoms. Here g is the reciprocal vector of length 1/d, r an atom's place, U its tensor of mean square displacements, and f its scattering strength. For X-rays f starts at the atomic number and falls with sin θ/λ, and for neutrons it's a fixed length, which doesn't grow with the atomic number. Both come from standard tables for neutral, natural atoms. The wavelength is set to λ = 1.5406 Å (copper Kα₁) throughout.

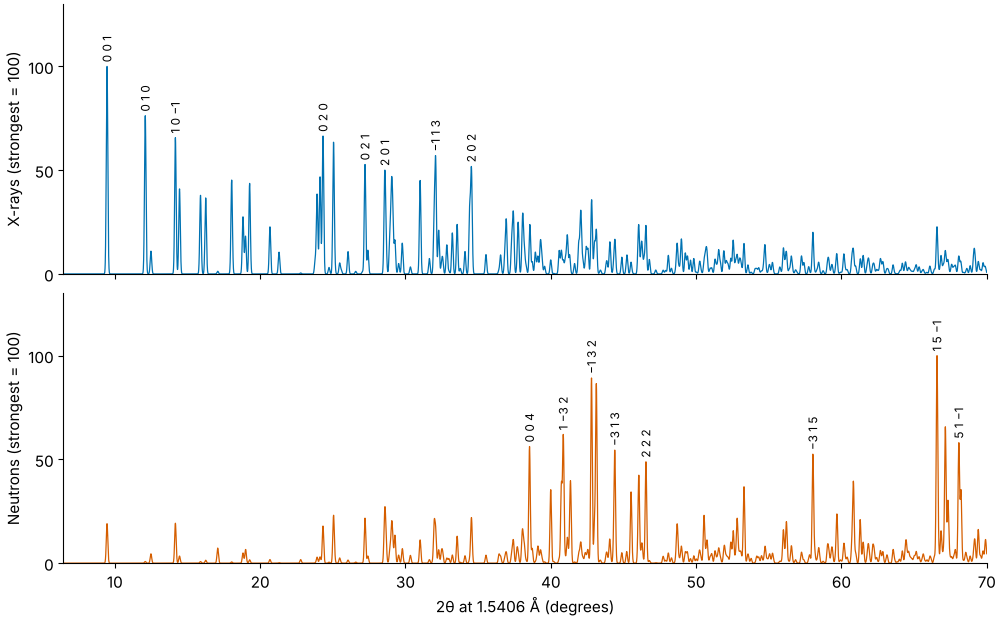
The calculated powder pattern of S17, for X-rays (top) and neutrons (bottom). Lines are given a full width of 0.12°, and some strong peaks are labelled, in the conventional cell of S17, by the reflection that adds the most at their top.

### Polymorph S17

DFT's static cell, in P1, has a = 7.270, b = 7.417 and c = 9.525 Å, with α = 95.2°, β = 99.9° and γ = 98.5°. The thermal strain comes from the learned potential's phonons in twelve strained cells. To first order it is the elastic compliance times Σ E·γ/V, where E is a mode's energy with its zero-point part, γ its Grüneisen tensor and V the volume. At 300 K that gives 0.36%, 0.40% and 0.30% along a, b and c. The cell then has a = 7.296, b = 7.447 and c = 9.553 Å, with α = 95.2°, β = 100.1° and γ = 98.5°, which is 1.0% larger in volume. The fractional coordinates are left as DFT's.

#### Thermal motion

An atom of mass m has U = Σ E·e·e*/(m·ω²), averaged over the mesh's wave vectors and summed over the branches, where E is a mode's energy with its zero-point part and e the atom's part of its eigenvector. These come from the learned potential's harmonic phonons, on a mesh of 8×8×6. A finite mesh misses a little of the longest waves' motion. At 300 K the distinct sites have the following, in Å², with B = 8π²U for the mean.

| Element and Wyckoff letter | x | y | z | Least U | Middle | Greatest | Mean U | B |
| --- | --- | --- | --- | --- | --- | --- | --- | --- |
| O a | 0.1673 | 0.2306 | 0.0312 | 0.0034 | 0.0035 | 0.0065 | 0.0044 | 0.35 |
| O a | 0.3345 | 0.1695 | 0.7991 | 0.0034 | 0.0039 | 0.0064 | 0.0046 | 0.36 |
| O a | 0.5600 | 0.5858 | 0.2541 | 0.0034 | 0.0040 | 0.0064 | 0.0046 | 0.36 |
| O a | 0.9491 | 0.0160 | 0.7382 | 0.0037 | 0.0040 | 0.0087 | 0.0055 | 0.43 |
| O a | 0.9134 | 0.7383 | 0.2460 | 0.0036 | 0.0041 | 0.0051 | 0.0043 | 0.34 |
| O a | 0.8379 | 0.2004 | 0.5134 | 0.0046 | 0.0063 | 0.0130 | 0.0080 | 0.63 |
| O a | 0.7758 | 0.1105 | 0.0225 | 0.0031 | 0.0039 | 0.0044 | 0.0038 | 0.30 |
| O a | 0.9324 | 0.5034 | 0.0354 | 0.0033 | 0.0036 | 0.0047 | 0.0038 | 0.30 |
| O a | 0.0703 | 0.4096 | 0.8013 | 0.0035 | 0.0038 | 0.0055 | 0.0043 | 0.34 |
| O a | 0.3085 | 0.8529 | 0.2548 | 0.0033 | 0.0035 | 0.0055 | 0.0041 | 0.32 |
| O a | 0.6787 | 0.2573 | 0.7468 | 0.0037 | 0.0040 | 0.0092 | 0.0056 | 0.44 |
| O a | 0.6788 | 0.9751 | 0.2518 | 0.0032 | 0.0036 | 0.0057 | 0.0042 | 0.33 |
| O a | 0.4892 | 0.4075 | 0.5130 | 0.0036 | 0.0102 | 0.0114 | 0.0084 | 0.66 |
| O a | 0.5443 | 0.3386 | 0.0150 | 0.0032 | 0.0034 | 0.0049 | 0.0038 | 0.30 |
| O a | 0.6446 | 0.7305 | 0.0316 | 0.0031 | 0.0033 | 0.0043 | 0.0036 | 0.28 |
| O a | 0.7987 | 0.6358 | 0.7554 | 0.0037 | 0.0041 | 0.0072 | 0.0050 | 0.40 |
| O a | 0.0384 | 0.0884 | 0.2331 | 0.0035 | 0.0037 | 0.0043 | 0.0038 | 0.30 |
| O a | 0.4275 | 0.5305 | 0.7912 | 0.0036 | 0.0050 | 0.0075 | 0.0054 | 0.43 |
| O a | 0.4289 | 0.2034 | 0.2614 | 0.0032 | 0.0039 | 0.0048 | 0.0040 | 0.31 |
| O a | 0.6742 | 0.8468 | 0.5164 | 0.0044 | 0.0081 | 0.0098 | 0.0074 | 0.59 |
| O a | 0.2908 | 0.6179 | 0.0190 | 0.0036 | 0.0043 | 0.0051 | 0.0043 | 0.34 |
| O a | 0.4266 | 0.9761 | 0.0328 | 0.0033 | 0.0036 | 0.0059 | 0.0043 | 0.34 |
| O a | 0.5591 | 0.9065 | 0.7861 | 0.0037 | 0.0039 | 0.0068 | 0.0048 | 0.38 |
| O a | 0.8022 | 0.3531 | 0.2318 | 0.0034 | 0.0036 | 0.0043 | 0.0038 | 0.30 |
| O a | 0.1919 | 0.7758 | 0.7940 | 0.0033 | 0.0039 | 0.0055 | 0.0042 | 0.33 |
| O a | 0.1785 | 0.4758 | 0.2637 | 0.0032 | 0.0042 | 0.0059 | 0.0044 | 0.35 |
| O a | 0.1925 | 0.9786 | 0.5307 | 0.0041 | 0.0058 | 0.0095 | 0.0065 | 0.51 |
| O a | 0.0399 | 0.8395 | 0.0267 | 0.0032 | 0.0036 | 0.0052 | 0.0040 | 0.31 |
| Al a | 0.2957 | 0.3670 | 0.9190 | 0.0031 | 0.0037 | 0.0042 | 0.0036 | 0.29 |
| Al a | 0.4903 | 0.7794 | 0.1668 | 0.0027 | 0.0036 | 0.0048 | 0.0037 | 0.29 |
| Al a | 0.9005 | 0.2355 | 0.7009 | 0.0033 | 0.0038 | 0.0050 | 0.0040 | 0.32 |
| Al a | 0.8493 | 0.9120 | 0.1114 | 0.0028 | 0.0029 | 0.0043 | 0.0033 | 0.26 |
| Al a | 0.0278 | 0.6313 | 0.8881 | 0.0034 | 0.0036 | 0.0046 | 0.0039 | 0.31 |
| Al a | 0.2286 | 0.0392 | 0.1238 | 0.0027 | 0.0031 | 0.0046 | 0.0035 | 0.27 |
| Al a | 0.5947 | 0.4582 | 0.6982 | 0.0034 | 0.0040 | 0.0049 | 0.0041 | 0.32 |
| Al a | 0.6120 | 0.1688 | 0.1551 | 0.0029 | 0.0032 | 0.0038 | 0.0033 | 0.26 |
| Al a | 0.7431 | 0.8463 | 0.7006 | 0.0033 | 0.0038 | 0.0045 | 0.0039 | 0.30 |
| Al a | 0.9948 | 0.2961 | 0.1348 | 0.0027 | 0.0032 | 0.0052 | 0.0037 | 0.29 |
| Al a | 0.4282 | 0.7548 | 0.8916 | 0.0033 | 0.0034 | 0.0044 | 0.0037 | 0.29 |
| Al a | 0.4063 | 0.4312 | 0.3271 | 0.0030 | 0.0035 | 0.0039 | 0.0034 | 0.27 |
| Al a | 0.5717 | 0.1393 | 0.8805 | 0.0032 | 0.0034 | 0.0050 | 0.0039 | 0.31 |
| Al a | 0.7225 | 0.5324 | 0.1241 | 0.0027 | 0.0032 | 0.0043 | 0.0034 | 0.27 |
| Al a | 0.1788 | 0.9775 | 0.7141 | 0.0032 | 0.0034 | 0.0046 | 0.0037 | 0.29 |
| Al a | 0.1135 | 0.6695 | 0.1740 | 0.0028 | 0.0033 | 0.0062 | 0.0041 | 0.32 |
| Sc a | 0.9247 | 0.9852 | 0.4121 | 0.0034 | 0.0049 | 0.0075 | 0.0053 | 0.42 |
| Y a | 0.4832 | 0.0466 | 0.4583 | 0.0040 | 0.0063 | 0.0071 | 0.0058 | 0.46 |
| Hg a | 0.8604 | 0.5431 | 0.4471 | 0.0042 | 0.0153 | 0.0325 | 0.0174 | 1.37 |
| Hg a | 0.1948 | 0.5418 | 0.5858 | 0.0079 | 0.0085 | 0.0144 | 0.0103 | 0.81 |

| T (K) | Mean U of O | Mean U of Al | Mean U of Sc | Mean U of Y | Mean U of Hg |
| --- | --- | --- | --- | --- | --- |
| 0 | 0.0026 | 0.0018 | 0.0018 | 0.0015 | 0.0015 |
| 100 | 0.0029 | 0.0021 | 0.0024 | 0.0023 | 0.0048 |
| 200 | 0.0037 | 0.0028 | 0.0037 | 0.0040 | 0.0093 |
| 300 | 0.0048 | 0.0037 | 0.0053 | 0.0058 | 0.0138 |
| 400 | 0.0060 | 0.0047 | 0.0069 | 0.0077 | 0.0184 |
| 600 | 0.0085 | 0.0067 | 0.0101 | 0.0114 | 0.0275 |
| 900 | 0.0124 | 0.0099 | 0.0151 | 0.0171 | 0.0413 |

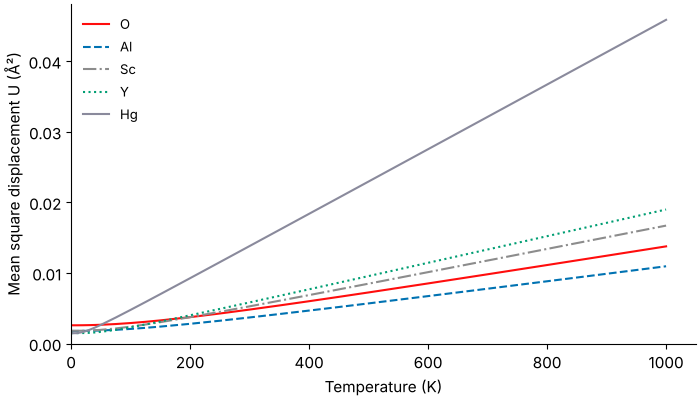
The harmonic mean square displacement along one direction in S17, averaged over directions and over each element's atoms. What remains at 0 K is zero-point motion.

#### The strongest X-ray line, worked through

For 0 0 1, d = 9.3390 Å, so 2θ = 9.46° and sin θ/λ = 0.0535 per Å. Each element's sum is over its atoms in the calculated cell of 48, and holds their phases and thermal factors.

| Element | f (electrons) | Sum, real part | Imaginary part |
| --- | --- | --- | --- |
| O | 7.77 | 5.238 | 1.057 |
| Al | 12.37 | 5.891 | −0.009 |
| Sc | 20.02 | −0.850 | 0.524 |
| Y | 37.69 | −0.965 | 0.258 |
| Hg | 78.75 | −1.800 | −0.187 |

Adding f times each sum gives |F| = 82.7 electrons. The line's strength is |F|² times the number of equivalent reflections, 2, times the Lorentz and polarisation factor (1 + cos²2θ)/(sin²θ·cos θ) = 291.0. Neutrons have the same form without the factor 1 + cos²2θ.

#### Lines

From 2θ = 3.1° to 70°, 366 distinct reflections reach 1% of the strongest for X-rays or for neutrons. These are the 150 strongest. Reflections that overlap are listed apart.

| h k l | d (Å) | 2θ (°) | Equivalents | X-ray F (electrons) | X-ray strength (strongest = 100) | Neutron F (fm) | Neutron strength (strongest = 100) |
| --- | --- | --- | --- | --- | --- | --- | --- |
| 0 0 1 | 9.3390 | 9.46 | 2 | 82.7 | 100.0 | 15.7 | 19.9 |
| 0 1 0 | 7.3130 | 12.09 | 2 | 92.5 | 76.2 | 4.1 | 0.8 |
| 1 0 0 | 7.0843 | 12.48 | 2 | 36.3 | 11.0 | 10.0 | 4.7 |
| 1 0 −1 | 6.2469 | 14.17 | 2 | 100.8 | 65.6 | 23.6 | 20.1 |
| 0 1 −1 | 6.1248 | 14.45 | 2 | 81.2 | 40.9 | 10.1 | 3.6 |
| 1 −1 0 | 5.5717 | 15.89 | 2 | 86.1 | 37.9 | 5.2 | 0.8 |
| 0 1 1 | 5.4497 | 16.25 | 2 | 86.6 | 36.6 | 7.3 | 1.5 |
| 1 0 1 | 5.1877 | 17.08 | 2 | 17.1 | 1.3 | 17.4 | 7.6 |
| −1 1 1 | 4.9136 | 18.04 | 2 | 107.1 | 45.2 | 5.2 | 0.6 |
| 1 1 0 | 4.7122 | 18.82 | 2 | 87.2 | 27.5 | 15.7 | 5.1 |
| 0 0 2 | 4.6695 | 18.99 | 2 | 71.0 | 17.9 | 12.2 | 3.0 |
| 1 1 −1 | 4.6015 | 19.27 | 2 | 112.6 | 43.6 | 9.2 | 1.7 |
| 1 0 −2 | 4.2932 | 20.67 | 2 | 87.4 | 22.7 | 10.2 | 1.8 |
| 0 1 −2 | 4.1686 | 21.30 | 2 | 61.2 | 10.5 | 4.1 | 0.3 |
| 0 1 2 | 3.7378 | 23.79 | 2 | 53.2 | 6.3 | 3.1 | 0.1 |
| 1 1 −2 | 3.7177 | 23.92 | 2 | 131.9 | 38.2 | 15.3 | 3.0 |
| −1 1 2 | 3.6871 | 24.12 | 2 | 147.2 | 46.7 | 15.7 | 3.1 |
| 0 2 0 | 3.6565 | 24.32 | 2 | 177.1 | 66.4 | 38.5 | 18.7 |
| 0 2 −1 | 3.5523 | 25.05 | 2 | 176.4 | 62.0 | 44.1 | 23.2 |
| 2 −1 0 | 3.4184 | 26.05 | 2 | 76.6 | 10.8 | 11.8 | 1.5 |
| 0 2 1 | 3.2743 | 27.21 | 2 | 177.6 | 52.7 | 47.3 | 22.7 |
| −1 2 1 | 3.2511 | 27.41 | 2 | 83.2 | 11.4 | 18.9 | 3.6 |
| 2 0 −2 | 3.1235 | 28.55 | 2 | 116.5 | 20.5 | 36.5 | 12.4 |
| 2 0 1 | 3.1204 | 28.58 | 2 | 131.8 | 26.1 | 37.8 | 13.2 |
| 0 0 3 | 3.1130 | 28.65 | 2 | 103.3 | 16.0 | 36.0 | 12.0 |
| 2 −1 1 | 3.0850 | 28.92 | 2 | 107.2 | 16.9 | 24.8 | 5.6 |
| 1 0 −3 | 3.0741 | 29.02 | 2 | 144.1 | 30.3 | 36.1 | 11.7 |
| 1 2 −1 | 3.0682 | 29.08 | 2 | 113.0 | 18.5 | 36.0 | 11.6 |
| 0 2 −2 | 3.0624 | 29.14 | 2 | 114.0 | 18.8 | 23.2 | 4.8 |
| 1 2 0 | 3.0494 | 29.26 | 2 | 65.7 | 6.2 | 23.7 | 5.0 |
| 2 1 −1 | 3.0479 | 29.28 | 2 | 82.8 | 9.8 | 32.1 | 9.1 |
| 2 1 0 | 2.9985 | 29.77 | 2 | 89.1 | 11.0 | 19.2 | 3.2 |
| 1 1 −3 | 2.8819 | 31.01 | 2 | 188.6 | 45.0 | 38.4 | 11.7 |
| 1 −2 2 | 2.8254 | 31.64 | 2 | 78.3 | 7.4 | 15.3 | 1.8 |
| 1 2 −2 | 2.7968 | 31.97 | 2 | 150.9 | 27.0 | 50.8 | 19.4 |
| −1 1 3 | 2.7883 | 32.07 | 2 | 208.0 | 50.9 | 45.9 | 15.7 |
| −1 2 2 | 2.7708 | 32.28 | 2 | 134.7 | 21.0 | 30.3 | 6.8 |
| 0 1 3 | 2.7482 | 32.56 | 2 | 77.7 | 6.9 | 25.4 | 4.7 |
| 0 2 2 | 2.7249 | 32.84 | 2 | 111.9 | 14.0 | 18.8 | 2.5 |
| 2 1 1 | 2.6946 | 33.22 | 2 | 134.6 | 19.8 | 24.3 | 4.1 |
| 1 0 3 | 2.6687 | 33.55 | 2 | 149.5 | 23.8 | 44.5 | 13.6 |
| 2 −2 1 | 2.6276 | 34.09 | 2 | 102.3 | 10.8 | 23.7 | 3.7 |
| 2 −1 2 | 2.6038 | 34.41 | 2 | 170.3 | 29.3 | 15.0 | 1.5 |
| 2 0 −3 | 2.5968 | 34.51 | 2 | 141.7 | 20.1 | 37.3 | 9.1 |
| 2 0 2 | 2.5939 | 34.55 | 2 | 182.8 | 33.4 | 48.9 | 15.5 |
| 0 2 −3 | 2.5242 | 35.54 | 2 | 99.6 | 9.3 | 25.6 | 4.0 |
| −2 2 2 | 2.4568 | 36.55 | 2 | 100.9 | 9.0 | 23.5 | 3.2 |
| 0 3 0 | 2.4377 | 36.84 | 2 | 101.3 | 8.9 | 22.8 | 3.0 |
| 1 −3 0 | 2.4327 | 36.92 | 2 | 122.9 | 13.1 | 20.5 | 2.4 |
| 0 3 −1 | 2.4309 | 36.95 | 2 | 96.5 | 8.0 | 17.9 | 1.8 |
| 1 2 −3 | 2.4085 | 37.31 | 2 | 128.1 | 13.9 | 27.0 | 4.1 |
| 2 2 −1 | 2.4038 | 37.38 | 2 | 99.8 | 8.4 | 23.9 | 3.2 |
| 3 0 −1 | 2.4008 | 37.43 | 2 | 166.1 | 23.2 | 40.8 | 9.4 |
| 1 −3 1 | 2.3858 | 37.67 | 2 | 33.1 | 0.9 | 33.5 | 6.2 |
| 1 1 3 | 2.3834 | 37.71 | 2 | 85.0 | 6.0 | 15.5 | 1.3 |
| −3 1 1 | 2.3805 | 37.76 | 2 | 157.6 | 20.5 | 23.3 | 3.0 |
| 3 −1 0 | 2.3650 | 38.02 | 2 | 57.4 | 2.7 | 35.4 | 6.8 |
| 1 2 2 | 2.3638 | 38.04 | 2 | 91.0 | 6.7 | 25.3 | 3.5 |
| 3 0 0 | 2.3614 | 38.08 | 2 | 162.9 | 21.4 | 40.8 | 9.1 |
| 1 0 −4 | 2.3550 | 38.18 | 2 | 103.8 | 8.7 | 27.0 | 3.9 |
| 0 0 4 | 2.3348 | 38.53 | 2 | 62.1 | 3.0 | 97.3 | 50.4 |
| 2 −2 2 | 2.3328 | 38.56 | 2 | 164.5 | 21.3 | 43.6 | 10.1 |
| −1 3 1 | 2.3237 | 38.72 | 2 | 86.0 | 5.8 | 37.4 | 7.4 |
| 2 1 2 | 2.3115 | 38.93 | 2 | 115.2 | 10.2 | 10.1 | 0.5 |
| −1 2 3 | 2.3013 | 39.11 | 2 | 90.3 | 6.2 | 13.5 | 0.9 |
| 2 2 −2 | 2.3008 | 39.12 | 2 | 45.7 | 1.6 | 36.9 | 7.0 |
| 0 3 1 | 2.2925 | 39.27 | 2 | 97.3 | 7.1 | 23.9 | 2.9 |
| 3 0 −2 | 2.2906 | 39.30 | 2 | 110.1 | 9.1 | 27.3 | 3.8 |
| 1 1 −4 | 2.2858 | 39.39 | 2 | 96.5 | 7.0 | 20.6 | 2.2 |
| −3 1 2 | 2.2526 | 39.99 | 2 | 96.7 | 6.8 | 86.3 | 37.1 |
| 1 3 −1 | 2.2215 | 40.58 | 2 | 126.1 | 11.2 | 20.6 | 2.1 |
| 3 −1 1 | 2.2138 | 40.73 | 2 | 126.3 | 11.1 | 89.6 | 38.7 |
| 1 −3 2 | 2.2068 | 40.86 | 2 | 95.5 | 6.3 | 115.1 | 63.5 |
| −1 1 4 | 2.1999 | 40.99 | 2 | 95.9 | 6.3 | 22.0 | 2.3 |
| 3 0 1 | 2.1922 | 41.14 | 2 | 136.6 | 12.7 | 44.2 | 9.2 |
| 2 −3 0 | 2.1847 | 41.29 | 2 | 114.7 | 8.9 | 39.3 | 7.3 |
| 2 2 1 | 2.1814 | 41.36 | 2 | 23.8 | 0.4 | 90.2 | 38.1 |
| 3 −2 0 | 2.1534 | 41.92 | 2 | 146.6 | 14.0 | 30.5 | 4.3 |
| −3 2 1 | 2.1475 | 42.04 | 2 | 145.6 | 13.7 | 31.0 | 4.4 |
| 2 0 −4 | 2.1466 | 42.06 | 2 | 108.2 | 7.6 | 27.3 | 3.4 |
| 3 1 0 | 2.1454 | 42.08 | 2 | 98.4 | 6.3 | 17.2 | 1.3 |
| 2 0 3 | 2.1443 | 42.11 | 2 | 97.2 | 6.1 | 23.4 | 2.5 |
| −2 2 3 | 2.1394 | 42.21 | 2 | 96.4 | 6.0 | 24.2 | 2.6 |
| 1 3 −2 | 2.1285 | 42.43 | 2 | 133.9 | 11.4 | 21.0 | 2.0 |
| 2 −3 1 | 2.1224 | 42.56 | 2 | 127.9 | 10.3 | 34.1 | 5.2 |
| −1 3 2 | 2.1112 | 42.80 | 2 | 207.6 | 26.9 | 144.1 | 91.6 |
| 1 −1 4 | 2.1096 | 42.83 | 2 | 130.6 | 10.6 | 23.2 | 2.4 |
| 1 0 4 | 2.1015 | 43.01 | 2 | 153.4 | 14.5 | 65.0 | 18.5 |
| 2 2 −3 | 2.0957 | 43.13 | 2 | 184.0 | 20.7 | 143.5 | 89.6 |
| −2 1 4 | 2.0544 | 44.04 | 2 | 123.0 | 8.8 | 47.6 | 9.5 |
| 3 −2 1 | 2.0524 | 44.09 | 2 | 120.0 | 8.4 | 29.9 | 3.8 |
| 1 2 −4 | 2.0418 | 44.33 | 2 | 79.2 | 3.6 | 38.3 | 6.1 |
| −3 1 3 | 2.0386 | 44.40 | 2 | 132.3 | 10.0 | 111.4 | 51.4 |
| −3 2 2 | 2.0372 | 44.43 | 2 | 104.5 | 6.3 | 26.5 | 2.9 |
| 2 −2 3 | 2.0178 | 44.88 | 2 | 120.0 | 8.1 | 36.0 | 5.3 |
| 1 2 3 | 2.0037 | 45.22 | 2 | 101.7 | 5.7 | 37.6 | 5.7 |
| 3 −1 2 | 1.9911 | 45.52 | 2 | 102.1 | 5.6 | 95.2 | 35.9 |
| 2 −3 2 | 1.9710 | 46.01 | 2 | 124.1 | 8.2 | 41.3 | 6.7 |
| 1 −3 3 | 1.9691 | 46.06 | 2 | 177.7 | 16.7 | 97.2 | 36.7 |
| 2 1 3 | 1.9629 | 46.21 | 2 | 111.8 | 6.6 | 19.0 | 1.4 |
| 1 −2 4 | 1.9598 | 46.29 | 2 | 132.5 | 9.2 | 41.4 | 6.6 |
| 1 3 −3 | 1.9545 | 46.42 | 2 | 117.1 | 7.1 | 13.4 | 0.7 |
| 2 2 2 | 1.9496 | 46.55 | 2 | 211.0 | 23.0 | 115.7 | 51.1 |
| 1 1 4 | 1.9405 | 46.78 | 2 | 116.9 | 7.0 | 18.6 | 1.3 |
| 3 2 −1 | 1.8907 | 48.09 | 2 | 136.7 | 9.0 | 37.7 | 5.1 |
| −1 3 3 | 1.8685 | 48.69 | 2 | 129.7 | 7.8 | 41.9 | 6.2 |
| 0 0 5 | 1.8678 | 48.71 | 2 | 54.6 | 1.4 | 49.1 | 8.5 |
| 2 2 −4 | 1.8589 | 48.96 | 2 | 139.6 | 9.0 | 37.4 | 4.9 |
| 3 2 0 | 1.8487 | 49.25 | 2 | 146.4 | 9.7 | 38.4 | 5.1 |
| −2 2 4 | 1.8436 | 49.40 | 2 | 115.7 | 6.0 | 35.9 | 4.5 |
| 0 4 −1 | 1.8361 | 49.61 | 2 | 118.8 | 6.3 | 21.0 | 1.5 |
| 0 4 0 | 1.8283 | 49.84 | 2 | 129.7 | 7.4 | 33.0 | 3.7 |
| −3 1 4 | 1.8046 | 50.54 | 2 | 47.0 | 0.9 | 74.3 | 18.4 |
| 2 −3 3 | 1.7796 | 51.30 | 2 | 128.3 | 6.8 | 43.4 | 6.1 |
| −4 1 2 | 1.7716 | 51.55 | 2 | 123.3 | 6.2 | 25.4 | 2.1 |
| 2 1 −5 | 1.7604 | 51.90 | 2 | 118.7 | 5.7 | 26.2 | 2.2 |
| 3 −1 3 | 1.7586 | 51.96 | 2 | 35.2 | 0.5 | 44.9 | 6.4 |
| 3 2 1 | 1.7451 | 52.39 | 2 | 136.7 | 7.4 | 57.6 | 10.4 |
| 1 −1 5 | 1.7404 | 52.54 | 2 | 153.6 | 9.2 | 38.7 | 4.7 |
| 2 −2 4 | 1.7398 | 52.56 | 2 | 116.8 | 5.3 | 44.9 | 6.3 |
| −2 1 5 | 1.7353 | 52.71 | 2 | 121.0 | 5.7 | 33.0 | 3.4 |
| 1 −3 4 | 1.7318 | 52.82 | 2 | 149.1 | 8.6 | 83.5 | 21.5 |
| 1 0 5 | 1.7267 | 52.99 | 2 | 126.6 | 6.2 | 35.7 | 3.9 |
| 2 2 3 | 1.7176 | 53.29 | 2 | 195.6 | 14.5 | 112.3 | 38.4 |
| −4 1 3 | 1.6751 | 54.75 | 2 | 134.5 | 6.5 | 42.9 | 5.4 |
| −1 3 4 | 1.6408 | 56.00 | 2 | 177.0 | 10.6 | 74.8 | 15.7 |
| 2 2 −5 | 1.6351 | 56.21 | 2 | 164.8 | 9.1 | 84.4 | 19.9 |
| 1 1 5 | 1.6264 | 56.54 | 2 | 141.1 | 6.6 | 45.0 | 5.6 |
| 4 1 −3 | 1.6082 | 57.24 | 2 | 136.9 | 6.0 | 36.7 | 3.7 |
| −3 1 5 | 1.5881 | 58.03 | 2 | 218.2 | 14.9 | 135.5 | 48.8 |
| −4 3 1 | 1.5635 | 59.03 | 2 | 115.6 | 4.0 | 52.9 | 7.3 |
| 3 −1 4 | 1.5478 | 59.69 | 2 | 125.4 | 4.6 | 87.9 | 19.7 |
| 1 −3 5 | 1.5217 | 60.82 | 2 | 178.3 | 8.9 | 121.4 | 36.5 |
| 2 2 4 | 1.5114 | 61.28 | 2 | 121.8 | 4.1 | 88.5 | 19.2 |
| 4 1 −4 | 1.5070 | 61.48 | 2 | 153.0 | 6.4 | 56.3 | 7.7 |
| 1 4 −4 | 1.4923 | 62.15 | 2 | 117.8 | 3.7 | 57.4 | 7.9 |
| −2 1 6 | 1.4904 | 62.24 | 2 | 121.5 | 3.9 | 49.5 | 5.9 |
| −4 3 3 | 1.4499 | 64.19 | 2 | 143.3 | 5.1 | 51.9 | 6.2 |
| −1 3 5 | 1.4443 | 64.46 | 2 | 76.4 | 1.4 | 60.5 | 8.3 |
| 1 5 −1 | 1.4036 | 66.57 | 2 | 287.2 | 19.1 | 214.5 | 100.0 |
| −3 1 6 | 1.4019 | 66.66 | 2 | 64.4 | 1.0 | 53.5 | 6.2 |
| 2 4 −4 | 1.3984 | 66.85 | 2 | 177.9 | 7.2 | 75.8 | 12.4 |
| 4 −4 0 | 1.3929 | 67.15 | 2 | 194.4 | 8.6 | 175.6 | 66.2 |
| −4 4 1 | 1.3896 | 67.33 | 2 | 129.7 | 3.8 | 115.9 | 28.8 |
| −1 5 2 | 1.3805 | 67.83 | 2 | 133.2 | 3.9 | 55.8 | 6.6 |
| 5 1 −1 | 1.3762 | 68.08 | 2 | 188.2 | 7.8 | 167.7 | 59.2 |
| 5 1 −2 | 1.3735 | 68.23 | 2 | 114.4 | 2.9 | 124.2 | 32.4 |
| 4 1 3 | 1.3533 | 69.39 | 2 | 103.8 | 2.3 | 60.7 | 7.6 |
| 2 −1 6 | 1.3527 | 69.42 | 2 | 62.1 | 0.8 | 60.0 | 7.4 |
| 1 −3 6 | 1.3445 | 69.91 | 2 | 53.5 | 0.6 | 67.7 | 9.3 |

### Limits

As a test, six supercells were drawn from the harmonic phonons' own distribution of displacements, with zero-point motion. This is the rms force that the harmonic constants miss in them, as a share of the whole, at the first of 100, 300 and 600 K where it passes 40%. The test's supercell is smaller than the phonons', and has harmonic constants of its own. A large share need not shift an element's mean frequency much.

| T (K) | All atoms of S17 | O | Al | Sc | Y | Hg |
| --- | --- | --- | --- | --- | --- | --- |
| 300 | 21% | 19% | 20% | 26% | 25% | 40% |

Texture, absorption, anomalous scattering and diffuse scattering are left out. Neutrons are strongly absorbed by natural Hg, and that absorption is left out. For Hg in S17 40% of the rms force isn't harmonic at 300 K, so that element's motion is rough from there. No separate long-range electric term is added to the phonons, so the splitting of longitudinal from transverse optical modes is missing at Γ and rough near it.

## Local structure and the atoms' vibrations of polymorph S17

The phonons here are calculated in the learned interatomic potential that was used for the structure search.

Total scattering and X-ray absorption fine structure see distances between atoms, blurred by vibration. Neighbours tend to move together, so the blur is less than their separate motions would give. For two atoms joined by the unit vector d, the mean square relative displacement is σ² = d·U₁·d + d·U₂·d − 2⟨(d·u₁)(d·u₂)⟩, where U is an atom's own mean square displacement and the last term is summed over all the phonons with their phases.

### Polymorph S17

The phonons are the learned potential's, from a supercell of 3408 atoms and a mesh of 8×8×6 wave vectors. Distances are those of its static structure, with no thermal expansion.

#### Near contacts

Each row is a set of contacts that symmetry makes equal, in the first shell of its two elements. Two elements are listed if their shortest distance is within 1.25 times the larger of their nearest-neighbour distances. A shell ends at the widest gap in their distances that begins within 1.35 times the shortest. σ² is in Å². The last column is the share of the two atoms' separate motion at 300 K that their moving together removes.

| Pair | Length (Å) | In the primitive cell | σ² at 20 K | σ² at 100 K | σ² at 200 K | σ² at 300 K | σ² at 450 K | σ² at 600 K | Correlation |
| --- | --- | --- | --- | --- | --- | --- | --- | --- | --- |
| Al–O | 1.719 | 1 | 0.0020 | 0.0020 | 0.0021 | 0.0022 | 0.0024 | 0.0028 | 69% |
| Al–O | 1.735 | 1 | 0.0022 | 0.0022 | 0.0023 | 0.0024 | 0.0027 | 0.0032 | 72% |
| Al–O | 1.736 | 1 | 0.0021 | 0.0021 | 0.0022 | 0.0023 | 0.0026 | 0.0030 | 67% |
| Al–O | 1.743 | 1 | 0.0022 | 0.0022 | 0.0022 | 0.0024 | 0.0027 | 0.0032 | 71% |
| Al–O | 1.747 | 1 | 0.0022 | 0.0022 | 0.0022 | 0.0023 | 0.0027 | 0.0031 | 65% |
| Al–O | 1.748 | 1 | 0.0022 | 0.0022 | 0.0022 | 0.0024 | 0.0027 | 0.0032 | 65% |
| Al–O | 1.751 | 1 | 0.0023 | 0.0023 | 0.0024 | 0.0026 | 0.0030 | 0.0035 | 73% |
| Al–O | 1.758 | 1 | 0.0022 | 0.0022 | 0.0023 | 0.0024 | 0.0028 | 0.0033 | 67% |
| Al–O | 1.758 | 1 | 0.0022 | 0.0023 | 0.0023 | 0.0025 | 0.0028 | 0.0033 | 62% |
| Al–O | 1.763 | 1 | 0.0022 | 0.0023 | 0.0023 | 0.0025 | 0.0029 | 0.0034 | 68% |
| Al–O | 1.764 | 1 | 0.0023 | 0.0023 | 0.0023 | 0.0025 | 0.0028 | 0.0033 | 68% |
| Al–O | 1.765 | 1 | 0.0024 | 0.0024 | 0.0024 | 0.0026 | 0.0030 | 0.0036 | 69% |
| Al–O | 1.768 | 1 | 0.0023 | 0.0023 | 0.0023 | 0.0025 | 0.0029 | 0.0034 | 68% |
| Al–O | 1.769 | 1 | 0.0023 | 0.0023 | 0.0024 | 0.0025 | 0.0029 | 0.0034 | 65% |
| Al–O | 1.772 | 1 | 0.0023 | 0.0023 | 0.0024 | 0.0026 | 0.0030 | 0.0036 | 66% |
| Al–O | 1.777 | 1 | 0.0024 | 0.0024 | 0.0025 | 0.0027 | 0.0032 | 0.0038 | 66% |
| Al–O | 1.779 | 1 | 0.0024 | 0.0024 | 0.0025 | 0.0026 | 0.0031 | 0.0037 | 68% |
| Al–O | 1.790 | 1 | 0.0024 | 0.0024 | 0.0025 | 0.0027 | 0.0032 | 0.0038 | 59% |
| Al–O | 1.799 | 1 | 0.0025 | 0.0025 | 0.0026 | 0.0028 | 0.0033 | 0.0039 | 56% |
| Al–O | 1.799 | 1 | 0.0025 | 0.0026 | 0.0026 | 0.0029 | 0.0034 | 0.0041 | 66% |
| Al–O | 1.799 | 1 | 0.0025 | 0.0025 | 0.0025 | 0.0027 | 0.0032 | 0.0038 | 58% |
| Al–O | 1.801 | 1 | 0.0026 | 0.0026 | 0.0027 | 0.0030 | 0.0036 | 0.0043 | 63% |
| Al–O | 1.804 | 1 | 0.0025 | 0.0025 | 0.0027 | 0.0029 | 0.0035 | 0.0043 | 59% |
| Al–O | 1.806 | 1 | 0.0025 | 0.0025 | 0.0026 | 0.0029 | 0.0034 | 0.0041 | 59% |
| Al–O | 1.807 | 1 | 0.0025 | 0.0025 | 0.0026 | 0.0028 | 0.0033 | 0.0040 | 59% |
| Al–O | 1.808 | 1 | 0.0026 | 0.0026 | 0.0027 | 0.0030 | 0.0036 | 0.0043 | 60% |
| Al–O | 1.816 | 1 | 0.0026 | 0.0026 | 0.0027 | 0.0030 | 0.0036 | 0.0043 | 58% |
| Al–O | 1.816 | 1 | 0.0026 | 0.0027 | 0.0028 | 0.0030 | 0.0036 | 0.0044 | 57% |
| Al–O | 1.818 | 1 | 0.0027 | 0.0027 | 0.0029 | 0.0032 | 0.0040 | 0.0048 | 64% |
| Al–O | 1.819 | 1 | 0.0026 | 0.0026 | 0.0027 | 0.0030 | 0.0035 | 0.0043 | 53% |
| Al–O | 1.828 | 1 | 0.0028 | 0.0029 | 0.0031 | 0.0035 | 0.0043 | 0.0052 | 60% |
| Al–O | 1.834 | 1 | 0.0027 | 0.0027 | 0.0029 | 0.0031 | 0.0038 | 0.0046 | 54% |
| Al–O | 1.835 | 1 | 0.0027 | 0.0027 | 0.0029 | 0.0032 | 0.0038 | 0.0046 | 52% |
| Al–O | 1.842 | 1 | 0.0028 | 0.0028 | 0.0029 | 0.0032 | 0.0039 | 0.0048 | 55% |
| Al–O | 1.844 | 1 | 0.0028 | 0.0028 | 0.0030 | 0.0033 | 0.0041 | 0.0050 | 55% |
| Al–O | 1.847 | 1 | 0.0027 | 0.0027 | 0.0028 | 0.0031 | 0.0038 | 0.0046 | 48% |
| Al–O | 1.849 | 1 | 0.0029 | 0.0029 | 0.0031 | 0.0035 | 0.0044 | 0.0054 | 57% |
| Al–O | 1.851 | 1 | 0.0028 | 0.0029 | 0.0030 | 0.0034 | 0.0041 | 0.0050 | 55% |
| Al–O | 1.853 | 1 | 0.0028 | 0.0028 | 0.0030 | 0.0033 | 0.0040 | 0.0048 | 51% |
| Al–O | 1.856 | 1 | 0.0029 | 0.0029 | 0.0030 | 0.0034 | 0.0042 | 0.0052 | 54% |
| Al–O | 1.857 | 1 | 0.0029 | 0.0029 | 0.0030 | 0.0034 | 0.0042 | 0.0051 | 49% |
| Al–O | 1.861 | 1 | 0.0030 | 0.0030 | 0.0032 | 0.0036 | 0.0045 | 0.0055 | 52% |
| Al–O | 1.863 | 1 | 0.0029 | 0.0029 | 0.0031 | 0.0035 | 0.0043 | 0.0053 | 47% |
| Al–O | 1.867 | 1 | 0.0030 | 0.0030 | 0.0032 | 0.0036 | 0.0045 | 0.0055 | 50% |
| Al–O | 1.878 | 1 | 0.0029 | 0.0029 | 0.0032 | 0.0036 | 0.0044 | 0.0055 | 47% |
| Al–O | 1.878 | 1 | 0.0030 | 0.0031 | 0.0033 | 0.0038 | 0.0048 | 0.0059 | 45% |
| Al–O | 1.880 | 1 | 0.0029 | 0.0029 | 0.0031 | 0.0034 | 0.0042 | 0.0052 | 45% |
| Al–O | 1.883 | 1 | 0.0031 | 0.0031 | 0.0033 | 0.0038 | 0.0047 | 0.0058 | 46% |
| Al–O | 1.889 | 1 | 0.0031 | 0.0031 | 0.0034 | 0.0039 | 0.0049 | 0.0060 | 48% |
| Al–O | 1.890 | 1 | 0.0031 | 0.0032 | 0.0034 | 0.0039 | 0.0050 | 0.0062 | 47% |
| Al–O | 1.893 | 1 | 0.0031 | 0.0031 | 0.0033 | 0.0037 | 0.0047 | 0.0058 | 47% |
| Al–O | 1.893 | 1 | 0.0031 | 0.0032 | 0.0034 | 0.0039 | 0.0049 | 0.0060 | 42% |
| Al–O | 1.893 | 1 | 0.0031 | 0.0032 | 0.0034 | 0.0039 | 0.0049 | 0.0060 | 46% |
| Al–O | 1.899 | 1 | 0.0031 | 0.0031 | 0.0034 | 0.0039 | 0.0049 | 0.0060 | 43% |
| Al–O | 1.900 | 1 | 0.0032 | 0.0032 | 0.0034 | 0.0039 | 0.0049 | 0.0061 | 50% |
| Al–O | 1.903 | 1 | 0.0032 | 0.0032 | 0.0035 | 0.0040 | 0.0050 | 0.0063 | 44% |
| Al–O | 1.908 | 1 | 0.0032 | 0.0033 | 0.0035 | 0.0041 | 0.0052 | 0.0064 | 42% |
| Al–O | 1.911 | 1 | 0.0030 | 0.0031 | 0.0034 | 0.0039 | 0.0049 | 0.0060 | 42% |
| Al–O | 1.913 | 1 | 0.0033 | 0.0033 | 0.0036 | 0.0041 | 0.0052 | 0.0065 | 41% |
| Al–O | 1.914 | 1 | 0.0031 | 0.0032 | 0.0035 | 0.0040 | 0.0051 | 0.0063 | 42% |
| Al–O | 1.916 | 1 | 0.0035 | 0.0035 | 0.0038 | 0.0045 | 0.0058 | 0.0072 | 48% |
| Al–O | 1.918 | 1 | 0.0033 | 0.0033 | 0.0036 | 0.0042 | 0.0053 | 0.0066 | 41% |
| Al–O | 1.918 | 1 | 0.0033 | 0.0034 | 0.0037 | 0.0042 | 0.0054 | 0.0067 | 39% |
| Al–O | 1.919 | 1 | 0.0035 | 0.0035 | 0.0040 | 0.0047 | 0.0061 | 0.0077 | 46% |
| Al–O | 1.923 | 1 | 0.0032 | 0.0032 | 0.0035 | 0.0040 | 0.0051 | 0.0063 | 38% |
| Al–O | 1.932 | 1 | 0.0034 | 0.0035 | 0.0038 | 0.0044 | 0.0057 | 0.0070 | 39% |
| Al–O | 1.932 | 1 | 0.0033 | 0.0034 | 0.0037 | 0.0043 | 0.0056 | 0.0069 | 38% |
| Al–O | 1.937 | 1 | 0.0033 | 0.0034 | 0.0038 | 0.0044 | 0.0057 | 0.0071 | 39% |
| Al–O | 1.943 | 1 | 0.0034 | 0.0035 | 0.0038 | 0.0045 | 0.0058 | 0.0072 | 35% |
| Al–O | 1.958 | 1 | 0.0037 | 0.0038 | 0.0042 | 0.0051 | 0.0066 | 0.0084 | 35% |
| Al–O | 1.959 | 1 | 0.0037 | 0.0037 | 0.0042 | 0.0050 | 0.0065 | 0.0082 | 37% |
| Al–O | 1.960 | 1 | 0.0038 | 0.0039 | 0.0044 | 0.0053 | 0.0069 | 0.0087 | 32% |
| Al–O | 1.970 | 1 | 0.0037 | 0.0038 | 0.0043 | 0.0051 | 0.0067 | 0.0085 | 31% |
| Al–O | 2.006 | 1 | 0.0041 | 0.0042 | 0.0049 | 0.0060 | 0.0080 | 0.0102 | 22% |
| Al–O | 2.011 | 1 | 0.0040 | 0.0041 | 0.0048 | 0.0059 | 0.0079 | 0.0100 | 25% |
| Al–O | 2.014 | 1 | 0.0042 | 0.0044 | 0.0053 | 0.0065 | 0.0088 | 0.0112 | 25% |
| Al–O | 2.016 | 1 | 0.0039 | 0.0041 | 0.0049 | 0.0060 | 0.0081 | 0.0103 | 24% |
| Al–O | 2.019 | 1 | 0.0043 | 0.0044 | 0.0051 | 0.0063 | 0.0085 | 0.0108 | 28% |
| Al–O | 2.020 | 1 | 0.0044 | 0.0045 | 0.0054 | 0.0067 | 0.0090 | 0.0115 | 25% |
| Al–O | 2.031 | 1 | 0.0045 | 0.0047 | 0.0056 | 0.0070 | 0.0095 | 0.0122 | 16% |
| Al–O | 2.049 | 1 | 0.0048 | 0.0051 | 0.0062 | 0.0080 | 0.0109 | 0.0141 | 14% |
| Al–O | 2.066 | 1 | 0.0049 | 0.0052 | 0.0066 | 0.0085 | 0.0117 | 0.0151 | 11% |
| Al–O | 2.102 | 1 | 0.0049 | 0.0052 | 0.0066 | 0.0085 | 0.0117 | 0.0151 | 7% |
| Al–O | 2.106 | 1 | 0.0053 | 0.0059 | 0.0078 | 0.0103 | 0.0144 | 0.0187 | 4% |
| Al–O | 2.180 | 1 | 0.0055 | 0.0062 | 0.0084 | 0.0113 | 0.0159 | 0.0207 | −7% |
| Al–O | 2.305 | 1 | 0.0057 | 0.0064 | 0.0088 | 0.0117 | 0.0166 | 0.0216 | −12% |
| Sc–O | 2.049 | 1 | 0.0033 | 0.0035 | 0.0041 | 0.0050 | 0.0067 | 0.0085 | 55% |
| Sc–O | 2.097 | 1 | 0.0034 | 0.0034 | 0.0039 | 0.0047 | 0.0062 | 0.0079 | 47% |
| Sc–O | 2.128 | 1 | 0.0029 | 0.0030 | 0.0034 | 0.0041 | 0.0054 | 0.0068 | 39% |
| Sc–O | 2.199 | 1 | 0.0038 | 0.0042 | 0.0054 | 0.0070 | 0.0097 | 0.0125 | 29% |
| Sc–O | 2.247 | 1 | 0.0039 | 0.0043 | 0.0056 | 0.0072 | 0.0100 | 0.0129 | 26% |
| Sc–O | 2.310 | 1 | 0.0058 | 0.0067 | 0.0097 | 0.0132 | 0.0189 | 0.0248 | 11% |
| Y–O | 2.222 | 1 | 0.0034 | 0.0036 | 0.0043 | 0.0055 | 0.0075 | 0.0096 | 59% |
| Y–O | 2.296 | 1 | 0.0029 | 0.0030 | 0.0036 | 0.0044 | 0.0058 | 0.0074 | 49% |
| Y–O | 2.347 | 1 | 0.0039 | 0.0044 | 0.0059 | 0.0078 | 0.0109 | 0.0142 | 39% |
| Y–O | 2.368 | 1 | 0.0034 | 0.0039 | 0.0053 | 0.0070 | 0.0097 | 0.0126 | 30% |
| Y–O | 2.584 | 1 | 0.0068 | 0.0091 | 0.0146 | 0.0208 | 0.0304 | 0.0401 | −5% |
| Y–O | 2.630 | 1 | 0.0062 | 0.0078 | 0.0121 | 0.0170 | 0.0247 | 0.0326 | −5% |
| Y–O | 2.650 | 1 | 0.0049 | 0.0062 | 0.0093 | 0.0128 | 0.0185 | 0.0243 | −7% |
| Hg–O | 2.196 | 1 | 0.0025 | 0.0033 | 0.0046 | 0.0061 | 0.0086 | 0.0111 | 51% |
| Hg–O | 2.264 | 1 | 0.0033 | 0.0041 | 0.0056 | 0.0074 | 0.0104 | 0.0136 | 49% |
| Hg–Hg | 2.505 | 1 | 0.0009 | 0.0012 | 0.0019 | 0.0027 | 0.0039 | 0.0051 | 87% |

Where a shell is narrow, a measurement sees its thermal σ² and the static variance of its lengths added together. By kind, and split at any gap of over 0.2 Å, these are:

| Pair | Contacts in the primitive cell | Mean length (Å) | Static variance (Å²) | Thermal σ² at 20 K (Å²) | At 300 K | Range of lengths (Å) | Range of σ² at 300 K |
| --- | --- | --- | --- | --- | --- | --- | --- |
| Al–O | 86 | 1.880 | 0.0113 | 0.0031 | 0.0041 | 1.719 to 2.305 | 0.0022 to 0.0117 |
| Sc–O | 6 | 2.172 | 0.0080 | 0.0039 | 0.0069 | 2.049 to 2.310 | 0.0041 to 0.0132 |
| Y–O from 2.22 Å | 4 | 2.308 | 0.0032 | 0.0034 | 0.0062 | 2.222 to 2.368 | 0.0044 to 0.0078 |
| Y–O from 2.58 Å | 3 | 2.621 | 0.0008 | 0.0060 | 0.0169 | 2.584 to 2.650 | 0.0128 to 0.0208 |
| Hg–O | 2 | 2.230 | 0.0012 | 0.0029 | 0.0068 | 2.196 to 2.264 | 0.0061 to 0.0074 |
| Hg–Hg | 1 | 2.505 | 0.0000 | 0.0009 | 0.0027 | 2.505 to 2.505 | 0.0027 to 0.0027 |

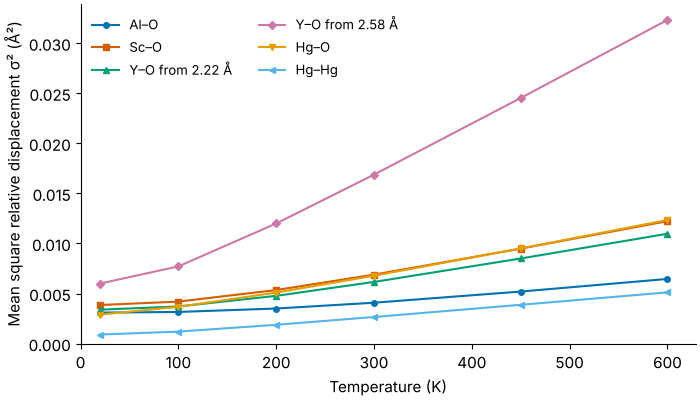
The mean σ² of each kind of near contact in S17. A stiff bond has a small value that rises slowly.

#### Pair distribution

Every pair within 13.5 Å adds a Gaussian of variance σ² at its distance. With ρᵢⱼ(r) the pairs of two elements per Å and per atom, each counted from both of its atoms, ρ the atoms per Å³ and w an element's weight, G(r) = Σ wᵢ·wⱼ·ρᵢⱼ(r)/(⟨w⟩²·r) − 4πr·ρ. Here ρ = 1/10.345. For X-rays w is taken as the atomic number, and for neutrons it is the natural element's scattering length in pymatgen's table. At 300 K, in 1/Å²:

| r (Å) | X-rays | neutrons |
| --- | --- | --- |
| 1.20 | −1.46 | −1.46 |
| 1.30 | −1.58 | −1.58 |
| 1.40 | −1.70 | −1.70 |
| 1.50 | −1.82 | −1.82 |
| 1.60 | −1.92 | −1.92 |
| 1.70 | −0.78 | −0.55 |
| 1.80 | 1.68 | 2.38 |
| 1.90 | 1.05 | 1.68 |
| 2.00 | −0.79 | −0.29 |
| 2.10 | −1.41 | −0.81 |
| 2.20 | −1.33 | −1.04 |
| 2.30 | −1.46 | −1.41 |
| 2.40 | −1.14 | −1.53 |
| 2.50 | 3.19 | 0.51 |
| 2.60 | 0.15 | 1.91 |
| 2.70 | −0.25 | 2.58 |
| 2.80 | 0.17 | 2.86 |
| 2.90 | −0.32 | 1.52 |
| 3.00 | −1.00 | −0.64 |
| 3.10 | −0.50 | −1.16 |
| 3.20 | 0.91 | −0.56 |
| 3.30 | 2.38 | 0.27 |
| 3.40 | 2.33 | 0.49 |
| 3.50 | 1.34 | 0.09 |
| 3.60 | −0.04 | −0.63 |
| 3.70 | −1.25 | −1.03 |
| 3.80 | −1.71 | −1.05 |
| 3.90 | −1.61 | −1.25 |
| 4.00 | −1.41 | −1.62 |
| 4.10 | −1.09 | −1.79 |
| 4.20 | 0.13 | −0.60 |
| 4.30 | 1.50 | 1.12 |
| 4.40 | 2.12 | 1.97 |
| 4.50 | 1.13 | 1.12 |
| 4.60 | 0.09 | 0.97 |
| 4.70 | −0.22 | 1.75 |
| 4.80 | −0.36 | 2.18 |
| 4.90 | −0.96 | 1.00 |
| 5.00 | −1.32 | −0.30 |
| 5.10 | −1.08 | −0.85 |
| 5.20 | −0.51 | −1.16 |
| 5.30 | 0.00 | −1.20 |
| 5.40 | −0.07 | −0.59 |
| 5.50 | −0.28 | −0.16 |
| 5.60 | −0.11 | −0.21 |
| 5.70 | 0.46 | −0.46 |
| 5.80 | 0.95 | −0.55 |
| 5.90 | 0.71 | −0.45 |
| 6.00 | −0.27 | −0.56 |
| 6.10 | −0.85 | −0.43 |
| 6.20 | −0.67 | −0.12 |
| 6.30 | −0.50 | −0.09 |
| 6.40 | −0.39 | −0.08 |
| 6.50 | −0.02 | 0.13 |
| 6.60 | 0.04 | 0.15 |
| 6.70 | −0.32 | −0.15 |
| 6.80 | −0.59 | −0.33 |
| 6.90 | −0.38 | 0.05 |
| 7.00 | 0.26 | 0.59 |
| 7.10 | 0.98 | 1.21 |
| 7.20 | 1.85 | 2.45 |
| 7.30 | 1.94 | 2.58 |
| 7.40 | 1.52 | 1.69 |
| 7.50 | 0.69 | 0.22 |
| 7.60 | −0.24 | −1.06 |
| 7.70 | −0.90 | −1.76 |
| 7.80 | −1.37 | −2.20 |
| 7.90 | −1.75 | −2.21 |
| 8.00 | −1.53 | −1.73 |

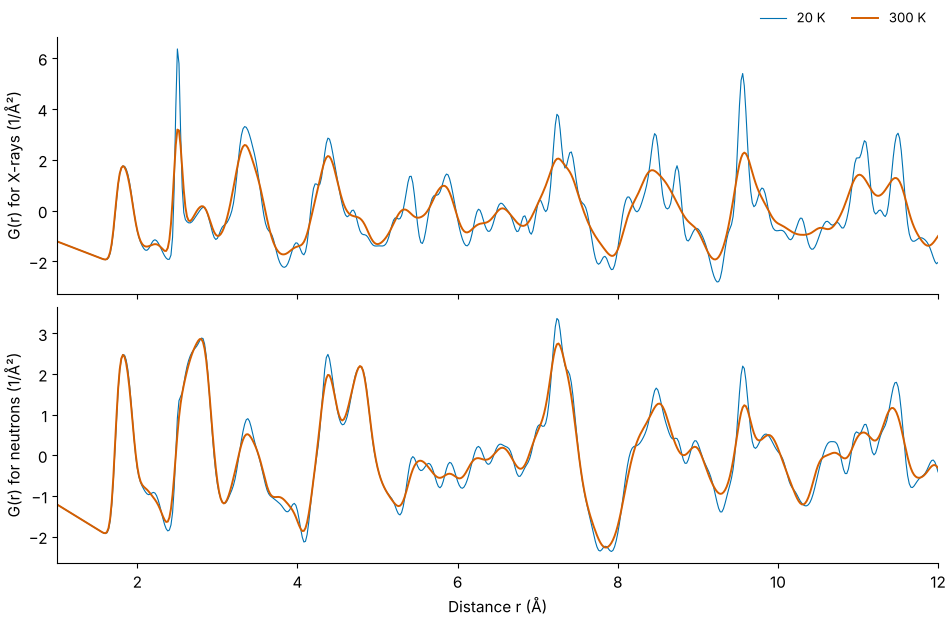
The reduced pair distribution function of S17 at 20 and 300 K, weighted for X-rays and for neutrons. The peaks' widths come from harmonic vibration alone, with no instrument's blur.

#### Kinetic energies and isotopes

An atom's kinetic energy K is half of its share of every mode's energy, and its mean force constant is its mass times its mean square angular frequency. K exceeds the classical 3kT/2 by an amount that, when hot, goes as the force constant over the mass, so among one element's sites the stiffest draws the heavy isotopes most. Modes too soft to count elsewhere are given their classical energy here. For a nominal isotope one unit heavier than the element's mean mass m, whether or not it has one, ln β = (K/kT − 3/2)/(m + 1), to first order in the mass. For the first site below at 300 K that is (60.908/25.852 − 1.5)/(16.00 + 1) = 50.36×10⁻³. Between two phases at equilibrium the difference of their 1000 ln β is the vibrational part of the fractionation, per thousand. In the heaviest elements the nucleus's size matters more.

| Element | Atoms | Nearest neighbour (Å) | K at 20 K (meV) | K at 300 K | K at 600 K | Force constant (N/m) | 1000 ln β at 300 K | At 600 K |
| --- | --- | --- | --- | --- | --- | --- | --- | --- |
| O | 1 | 1.806 | 50.959 | 60.908 | 89.985 | 330 | 50.36 | 14.14 |
| O | 1 | 1.719 | 51.515 | 61.671 | 90.574 | 348 | 52.09 | 14.81 |
| O | 1 | 1.748 | 49.897 | 60.183 | 89.583 | 320 | 48.71 | 13.68 |
| O | 1 | 1.764 | 51.656 | 62.019 | 90.720 | 351 | 52.88 | 14.98 |
| O | 1 | 1.828 | 45.954 | 56.559 | 87.258 | 255 | 40.46 | 11.04 |
| O | 1 | 1.751 | 39.968 | 53.837 | 85.835 | 218 | 34.27 | 9.42 |
| O | 1 | 1.863 | 49.685 | 59.096 | 88.736 | 294 | 46.23 | 12.72 |
| O | 1 | 1.899 | 49.798 | 59.067 | 88.688 | 293 | 46.17 | 12.67 |
| O | 1 | 1.736 | 49.475 | 59.519 | 89.140 | 307 | 47.20 | 13.18 |
| O | 1 | 1.799 | 49.312 | 59.092 | 88.773 | 296 | 46.23 | 12.76 |
| O | 1 | 1.758 | 50.950 | 61.681 | 90.561 | 347 | 52.12 | 14.80 |
| O | 1 | 1.857 | 48.934 | 58.762 | 88.555 | 290 | 45.47 | 12.51 |
| O | 1 | 1.777 | 38.902 | 54.009 | 86.128 | 228 | 34.66 | 9.75 |
| O | 1 | 1.878 | 49.288 | 58.869 | 88.621 | 292 | 45.72 | 12.59 |
| O | 1 | 1.847 | 52.938 | 61.360 | 90.052 | 330 | 51.39 | 14.22 |
| O | 1 | 1.769 | 47.326 | 58.322 | 88.418 | 287 | 44.47 | 12.36 |
| O | 1 | 1.883 | 48.137 | 57.812 | 87.941 | 272 | 43.31 | 11.82 |
| O | 1 | 1.743 | 47.484 | 58.475 | 88.569 | 292 | 44.82 | 12.53 |
| O | 1 | 1.790 | 50.890 | 60.149 | 89.400 | 313 | 48.63 | 13.48 |
| O | 1 | 1.735 | 39.688 | 53.668 | 85.779 | 217 | 33.88 | 9.36 |
| O | 1 | 1.958 | 44.228 | 55.258 | 86.485 | 234 | 37.50 | 10.16 |
| O | 1 | 1.893 | 46.657 | 57.059 | 87.543 | 262 | 41.60 | 11.36 |
| O | 1 | 1.772 | 48.832 | 59.334 | 89.014 | 303 | 46.78 | 13.04 |
| O | 1 | 1.799 | 52.944 | 61.473 | 90.147 | 333 | 51.64 | 14.33 |
| O | 1 | 1.747 | 50.911 | 60.470 | 89.683 | 322 | 49.36 | 13.80 |
| O | 1 | 1.758 | 48.405 | 58.848 | 88.733 | 296 | 45.67 | 12.72 |
| O | 1 | 1.765 | 39.152 | 52.917 | 85.272 | 203 | 32.17 | 8.78 |
| O | 1 | 1.835 | 49.590 | 59.213 | 88.831 | 297 | 46.50 | 12.83 |
| Al | 1 | 1.808 | 38.553 | 52.034 | 84.699 | 315 | 18.33 | 4.94 |
| Al | 1 | 1.799 | 42.124 | 54.773 | 86.333 | 389 | 22.11 | 6.07 |
| Al | 1 | 1.736 | 45.392 | 57.591 | 88.097 | 472 | 26.01 | 7.29 |
| Al | 1 | 1.835 | 41.738 | 54.185 | 85.946 | 371 | 21.30 | 5.80 |
| Al | 1 | 1.867 | 37.391 | 51.289 | 84.264 | 295 | 17.29 | 4.64 |
| Al | 1 | 1.806 | 40.085 | 53.072 | 85.302 | 342 | 19.76 | 5.35 |
| Al | 1 | 1.743 | 43.834 | 56.310 | 87.303 | 435 | 24.24 | 6.74 |
| Al | 1 | 1.799 | 43.279 | 55.165 | 86.509 | 396 | 22.65 | 6.19 |
| Al | 1 | 1.735 | 45.195 | 57.357 | 87.931 | 464 | 25.68 | 7.17 |
| Al | 1 | 1.807 | 39.907 | 53.028 | 85.287 | 341 | 19.70 | 5.34 |
| Al | 1 | 1.842 | 40.759 | 53.520 | 85.548 | 353 | 20.38 | 5.52 |
| Al | 1 | 1.748 | 43.710 | 55.914 | 87.041 | 423 | 23.69 | 6.56 |
| Al | 1 | 1.816 | 41.087 | 54.009 | 85.860 | 367 | 21.06 | 5.74 |
| Al | 1 | 1.853 | 40.978 | 53.590 | 85.591 | 355 | 20.48 | 5.55 |
| Al | 1 | 1.719 | 45.696 | 57.677 | 88.148 | 475 | 26.13 | 7.32 |
| Al | 1 | 1.816 | 40.785 | 53.980 | 85.870 | 368 | 21.02 | 5.75 |
| Sc | 1 | 2.049 | 24.468 | 44.804 | 80.716 | 229 | 5.07 | 1.33 |
| Y | 1 | 2.222 | 14.807 | 41.254 | 78.838 | 183 | 1.07 | 0.28 |
| Hg | 1 | 2.196 | 7.938 | 39.643 | 77.998 | 142 | 0.17 | 0.04 |
| Hg | 1 | 2.264 | 8.730 | 39.751 | 78.052 | 159 | 0.19 | 0.05 |

### Limits

As a test, six supercells were drawn from the harmonic phonons' own distribution of displacements, with zero-point motion. This is the rms force that the harmonic constants miss in them, as a share of the whole, at the first of 100, 300 and 600 K where it passes 40%. The test's supercell is smaller than the phonons', and has harmonic constants of its own. A large share need not shift an element's mean frequency much.

| T (K) | All atoms of S17 | O | Al | Sc | Y | Hg |
| --- | --- | --- | --- | --- | --- | --- |
| 300 | 21% | 19% | 20% | 26% | 25% | 40% |

The motion is harmonic, so the peaks are symmetric. These values have no error bar of their own. For Hg in S17 40% of the rms force isn't harmonic at 300 K, so that element's motion is rough from there. No separate long-range electric term is added to the phonons, so the splitting of longitudinal from transverse optical modes is missing at Γ and rough near it. Neutrons are strongly absorbed by natural Hg, and that absorption is left out.

## Optical properties of YScAl16Hg2O28 in polymorph S17

It is one ordered structure, in space group P1.

#### Set-up

The cell has 48 atoms, and these vectors in Å, which fix the axes x, y and z and all fractional coordinates: a₁ = (7.2695, -0.0024, -0.0108); a₂ = (-1.0890, 7.3367, -0.0007); a₃ = (-1.6286, -1.1210, 9.3174). The ground state is that of r²SCAN+rVV10 in VASP, at 600 eV on a 3×3×2 mesh, with 278 valence electrons.

```
       N       E                     dE             d eps       ncg     rms          rms(c)
DAV:   1    -0.550560596736E+03   -0.55056E+03   -0.11162E+01  5344   0.167E+01    0.615E+00
DAV:   2    -0.550439202016E+03    0.12139E+00   -0.67177E-01  6848   0.515E+00    0.537E+00
DAV:   3    -0.550424560284E+03    0.14642E-01   -0.14128E-01  6760   0.189E+00    0.261E+00
DAV:   4    -0.550424002362E+03    0.55792E-03   -0.29487E-02  6760   0.102E+00    0.715E-01
DAV:   5    -0.550423027427E+03    0.97494E-03   -0.58110E-03  6728   0.389E-01    0.207E-01
DAV:   6    -0.550423001849E+03    0.25578E-04   -0.51253E-04  6424   0.130E-01    0.139E-01
DAV:   7    -0.550422964152E+03    0.37697E-04   -0.63364E-05  3856   0.592E-02    0.383E-02
DAV:   8    -0.550422966919E+03   -0.27673E-05   -0.20534E-05  2944   0.354E-02
   1 F= -.55042297E+03 E0= -.55042297E+03  d E =-.466421E-74
```

Its density was then held while many empty bands were found on other meshes. ε₂ is the sum of the squared dipoles of all the vertical transitions at each energy, integrated by tetrahedra, and ε₁ follows from it by the Kramers–Kronig relation. This treats electrons and holes as independent, so it has no excitons, no local fields and no transitions that need a phonon. These are the optical run's main settings.

```
ENCUT = 600
NBANDS = 288
ISMEAR = -5
SIGMA = 0.03
METAGGA = R2SCAN
LUSE_VDW = True
BPARAM = 11.95
CPARAM = 0.0093
ICHARG = 11
LOPTICS = True
OMEGAMAX = 120
NEDOS = 12001
CSHIFT = 1e-06
```

#### Convergence

On the 3×3×2 mesh VASP's real part begins with the static tensor:

```
  frequency dependent      REAL DIELECTRIC FUNCTION (independent particle, no local field effects) density-density
     E(ev)        X           Y           Z          XY          YZ          ZX
    0.000000    3.882663    3.319479    3.435498   -0.125542   -0.032223    0.196281
```

On the 4×4×3 mesh VASP's real part begins with the static tensor:

```
  frequency dependent      REAL DIELECTRIC FUNCTION (independent particle, no local field effects) density-density
     E(ev)        X           Y           Z          XY          YZ          ZX
    0.000000    3.906984    3.317301    3.431659   -0.125957   -0.031095    0.198430
```

| Mesh | Distinct points | Bands | Complete to (eV) | Least direct gap (eV) | ε₁(0) along x | Along y | Along z | Mean |
| --- | --- | --- | --- | --- | --- | --- | --- | --- |
| 3×3×2 | 10 | 288 | 22.53 | 2.168 | 3.883 | 3.320 | 3.436 | 3.546 |
| 4×4×3 | 26 | 288 | 22.5 | 2.059 | 3.907 | 3.317 | 3.432 | 3.552 |

A run is complete up to its top band's lowest level, measured from the valence top. VASP rounds the number of bands up to suit its processors, so two meshes can have unlike numbers. The finer mesh is the one used from here on. As a check, the static limit was also summed directly from the dipoles at the mesh's points, as ε = 1 + (8π e²/V) Σ w r²/ΔE, where r² is the squared dipole as a mean over x, y and z, with e² = 14.400 eV Å, V = 496.77 Å³ and w each point's weight with its spins. That gives 3.558, against 3.552 from VASP. Up to 20 eV, where both runs are complete, this sum is 3.366 on the coarser mesh and 3.374 on the finer. The table shows how this sum and the oscillator strengths build up with the transitions' energy.

| Up to (eV) | ε₁(0) so far | Electrons' worth of strength |
| --- | --- | --- |
| 3 | 1.245 | 0.46 |
| 4 | 1.296 | 0.70 |
| 5 | 1.460 | 1.89 |
| 6 | 1.576 | 3.16 |
| 7 | 1.720 | 5.39 |
| 8 | 1.890 | 8.84 |
| 9 | 2.058 | 13.22 |
| 10 | 2.209 | 18.12 |
| 12 | 2.499 | 30.82 |
| 14 | 2.783 | 48.09 |
| 16 | 3.029 | 68.01 |
| 18 | 3.233 | 89.10 |
| 20 | 3.374 | 107.34 |
| 22 | 3.451 | 119.49 |
| 24 | 3.494 | 127.59 |
| 26 | 3.515 | 132.34 |
| 28 | 3.529 | 135.88 |
| 30 | 3.540 | 139.11 |
| all | 3.558 | 147.63 |

A complete set of bands would give about the cell's 278 electrons, so 130 are missing, all in transitions above 22.5 eV. One electron's strength at the energy ΔE adds (4π e² ħ²/mV)/ΔE² = 2.78 eV²/ΔE² to the static permittivity. So the permittivity here is too low, by at most 130 × 2.78/22.5² = 0.71, and by less as far as those transitions lie higher.

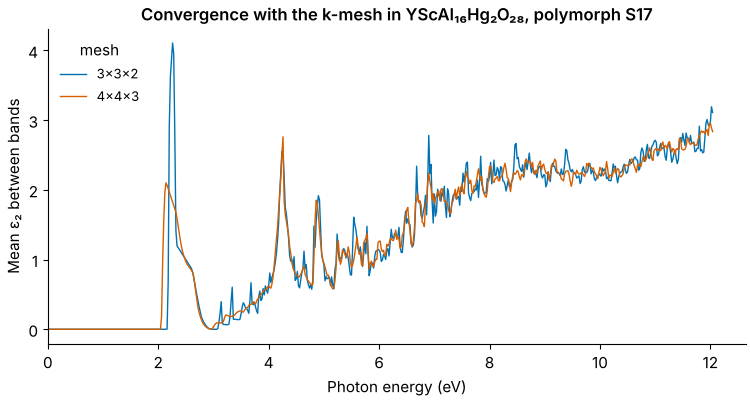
The mean ε₂ of transitions between bands on each k-mesh, as calculated, with no shift and no further smoothing.

#### The gap

The band edges were sought on the finer mesh and in a further run at the held density, at Γ and at the band edges' own points. These are VASP's levels in eV round the gap, where the edges and the least direct gap lie.

```
 k-point    21 :       0.5000    0.5000    0.3333
  band No.  band energies     occupation
    138       5.1217      2.00000
    139       6.0963      2.00000
    140       8.1694      0.00000
    141      10.3502      0.00000
 k-point     3 :       0.5000    0.0000    0.0000
  band No.  band energies     occupation
    138       5.1570      2.00000
    139       5.9972      2.00000
    140       8.0980      0.00000
    141      10.1252      0.00000
 k-point     1 :       0.5000    0.0000    0.3333
  band No.  band energies     occupation
    138       5.1423      2.00000
    139       6.0744      2.00000
    140       8.1330      0.00000
    141      10.1212      0.00000
```

So r²SCAN+rVV10 has the valence top at (0.5, 0.5, 0.333) and the conduction bottom at (0.5, 0, 0), and its gap is 8.0980 − 6.0963 = 2.002 eV. The least direct gap is 2.059 eV, at (0.5, 0, 0.333).

A semilocal functional tends to make gaps too narrow, so the levels were calculated again in the hybrid HSE06. A gap needs fewer k-points than a spectrum does. It was run at 500 eV on a 3×3×2 mesh, with the band edges' own points added at no weight where the mesh lacks them. r²SCAN was run first with the same settings and no rVV10, to give the starting orbitals and a gap to compare with.

```
 k-point     9 :       0.3333    0.3333    0.5000
  band No.  band energies     occupation
    138       5.1401      2.00000
    139       6.1218      2.00000
    140       8.3057      0.00000
    141      10.2974      0.00000
 k-point    12 :       0.5000    0.0000    0.0000
  band No.  band energies     occupation
    138       5.1743      2.00000
    139       6.0136      2.00000
    140       8.1323      0.00000
    141      10.1500      0.00000
 k-point    11 :       0.5000   -0.3333    0.3333
  band No.  band energies     occupation
    138       5.1527      2.00000
    139       6.1082      2.00000
    140       8.1916      0.00000
    141      10.3240      0.00000
```

Its gap is 8.1323 − 6.1218 = 2.011 eV, and its least direct gap among these few points 2.083 eV. The hybrid then took these settings and cycles.

```
ENCUT = 500
NBANDS = 148
GGA = PE
LHFCALC = True
HFSCREEN = 0.20787
PRECFOCK = Fast
```

```
       N       E                     dE             d eps       ncg     rms          rms(c)
DAV:   1    -0.422602499662E+03   -0.42260E+03   -0.51658E+00  4988   0.106E+01    0.147E+01
DAV:   2    -0.422660336128E+03   -0.57836E-01   -0.59471E-01  7024   0.408E+00    0.211E+01
DAV:   3    -0.422644268014E+03    0.16068E-01   -0.64822E-02  6392   0.150E+00    0.170E+01
DAV:   4    -0.422639041206E+03    0.52268E-02   -0.16889E-02  6240   0.642E-01    0.130E+01
DAV:   5    -0.422636486430E+03    0.25548E-02   -0.17315E-03  2400   0.337E-01    0.976E+00
DAV:   6    -0.422635108897E+03    0.13775E-02   -0.35926E-03  3188   0.358E-01    0.732E+00
DAV:   7    -0.422634381521E+03    0.72738E-03   -0.11189E-03  2208   0.351E-01    0.548E+00
DAV:   8    -0.422634050296E+03    0.33122E-03   -0.19078E-03  2424   0.331E-01
   1 F= -.42263405E+03 E0= -.42263405E+03  d E =-.324702E-41
```

These are its levels at every point that was run.

```
 k-point     1 :       0.0000    0.0000    0.0000
  band No.  band energies     occupation
    138       4.3202      2.00000
    139       5.2919      2.00000
    140       9.0292      0.00000
    141      10.7047      0.00000
 k-point     2 :       0.3333    0.0000    0.0000
  band No.  band energies     occupation
    138       4.3008      2.00000
    139       5.5046      2.00000
    140       8.5204      0.00000
    141      10.6405      0.00000
 k-point     3 :       0.0000    0.3333    0.0000
  band No.  band energies     occupation
    138       4.2843      2.00000
    139       5.4643      2.00000
    140       9.0301      0.00000
    141      10.5629      0.00000
 k-point     4 :       0.3333    0.3333    0.0000
  band No.  band energies     occupation
    138       4.2582      2.00000
    139       5.5796      2.00000
    140       8.5558      0.00000
    141      10.6750      0.00000
 k-point     5 :      -0.3333    0.3333    0.0000
  band No.  band energies     occupation
    138       4.2793      2.00000
    139       5.5419      2.00000
    140       8.5713      0.00000
    141      10.7952      0.00000
 k-point     6 :       0.0000    0.0000    0.5000
  band No.  band energies     occupation
    138       4.3416      2.00000
    139       5.5317      2.00000
    140       8.9781      0.00000
    141      10.7063      0.00000
 k-point     7 :       0.3333    0.0000    0.5000
  band No.  band energies     occupation
    138       4.2980      2.00000
    139       5.6267      2.00000
    140       8.5491      0.00000
    141      10.6362      0.00000
 k-point     8 :       0.0000    0.3333    0.5000
  band No.  band energies     occupation
    138       4.3153      2.00000
    139       5.5890      2.00000
    140       8.9945      0.00000
    141      10.6360      0.00000
 k-point     9 :       0.3333    0.3333    0.5000
  band No.  band energies     occupation
    138       4.2758      2.00000
    139       5.6662      2.00000
    140       8.5641      0.00000
    141      10.6973      0.00000
 k-point    10 :      -0.3333    0.3333    0.5000
  band No.  band energies     occupation
    138       4.3117      2.00000
    139       5.6444      2.00000
    140       8.5753      0.00000
    141      10.8027      0.00000
 k-point    11 :       0.5000   -0.3333    0.3333
  band No.  band energies     occupation
    138       4.2827      2.00000
    139       5.6622      2.00000
    140       8.4363      0.00000
    141      10.7692      0.00000
 k-point    12 :       0.5000    0.0000    0.0000
  band No.  band energies     occupation
    138       4.2979      2.00000
    139       5.5785      2.00000
    140       8.3685      0.00000
    141      10.6292      0.00000
```

The valence top lies at (0.333, 0.333, 0.5) and the conduction bottom at (0.5, 0, 0), so the gap is 8.3685 − 5.6662 = 2.702 eV. Among these points the least direct gap is 2.774 eV, at (0.5, -0.333, 0.333). At the same settings the hybrid thus changes the gap by +0.692 eV. Those settings, with no rVV10, a lower cutoff and fewer points, take the gap from r²SCAN+rVV10's 2.002 to 2.010 eV, which no error bar here covers. Against the gap of the spectrum's own bands, HSE06's lies 2.7023 − 2.0017 = 0.7006 eV higher. Moving all their empty levels up by that puts their least direct gap at 2.059 + 0.701 = 2.76 eV.

For an error bar both were run again on a 2×2×2 mesh. First r²SCAN, then HSE06:

```
 k-point     8 :       0.5000    0.5000    0.5000
  band No.  band energies     occupation
    138       5.1455      2.00000
    139       6.1361      2.00000
    140       8.2039      0.00000
    141      10.3799      0.00000
 k-point     2 :       0.5000    0.0000    0.0000
  band No.  band energies     occupation
    138       5.1745      2.00000
    139       6.0147      2.00000
    140       8.1331      0.00000
    141      10.1499      0.00000
```

```
 k-point     8 :       0.5000    0.5000    0.5000
  band No.  band energies     occupation
    138       4.2794      2.00000
    139       5.6845      2.00000
    140       8.4554      0.00000
    141      10.8165      0.00000
 k-point     2 :       0.5000    0.0000    0.0000
  band No.  band energies     occupation
    138       4.2981      2.00000
    139       5.5771      2.00000
    140       8.3732      0.00000
    141      10.6322      0.00000
```

Here the gaps are 8.1331 − 6.1361 = 1.997 eV and 8.3732 − 5.6845 = 2.689 eV, so the hybrid's change is +0.692 eV. HSE06's gaps on the two meshes differ by |2.7023 − 2.6887| = 0.0136 eV.

Heavy atoms' orbitals make up part of the band edges, so r²SCAN was also run with spinors and spin–orbit coupling, self-consistently on a 2×2×2 mesh with the band edges' own points added. Without the coupling it gave edges that are already printed above. These are the edges with it, where each level holds one electron.

```
 k-point     8 :       0.5000    0.5000    0.5000
  band No.  band energies     occupation
    275       5.1467      1.00000
    276       5.1467      1.00000
    277       6.1385      1.00000
    278       6.1385      1.00000
    279       8.1920      0.00000
    280       8.1920      0.00000
    281      10.3750      0.00000
    282      10.3750      0.00000
 k-point     2 :       0.5000    0.0000    0.0000
  band No.  band energies     occupation
    275       5.1747      1.00000
    276       5.1747      1.00000
    277       6.0170      1.00000
    278       6.0170      1.00000
    279       8.1209      0.00000
    280       8.1209      0.00000
    281      10.1446      0.00000
    282      10.1446      0.00000
```

The gap goes from 8.1331 − 6.1361 = 1.997 eV to 8.1209 − 6.1385 = 1.982 eV, a change of -0.015 eV. Added to HSE06's gap, that gives 2.69 eV. The spectrum below leaves the coupling out.

#### Which transitions are allowed

A transition's oscillator strength along an axis is f = ΔE |r|² / (ħ²/2m), with r the dipole between its two states, read from VASP's file WAVEDER. It is added up over degenerate levels, for one spin. ħ²/2m is 3.810 eV Å². Here and below, physical constants are CODATA's. V1 is the highest filled band and C1 the lowest empty one. Here a transition counts as allowed if f reaches 0.05 along some axis, as forbidden if it stays under 0.001, and as weak in between. These are the lowest at the points of the further run, among those from at most the 11 highest filled bands to at most the 7 lowest empty ones, with r²SCAN+rVV10's own energies.

At (0.5, 0, 0.333):

| ΔE (eV) | From | To | r² along x, y, z (Å²) | f along x | f along y | f along z | Kind |
| --- | --- | --- | --- | --- | --- | --- | --- |
| 2.059 | V1 (O p 58% and Hg s 26%) | C1 (Hg s 45% and O p 32%) | 1.9752, 0.0079, 0.0754 | 1.0673 | 0.0043 | 0.0408 | allowed |
| 2.991 | V2 (O p 96%) | C1 (Hg s 45% and O p 32%) | 0.0167, 0.0123, 0.0454 | 0.0131 | 0.0097 | 0.0357 | weak |
| 3.185 | V3 (O p 89%) | C1 (Hg s 45% and O p 32%) | 0.0056, 0.0866, 0.0119 | 0.0047 | 0.0724 | 0.0099 | allowed |
| 3.387 | V4 (O p 93%) | C1 (Hg s 45% and O p 32%) | 0.0323, 0.0220, 0.0257 | 0.0287 | 0.0196 | 0.0229 | weak |
| 3.471 | V5 (O p 89%) | C1 (Hg s 45% and O p 32%) | 0.0339, 0.0035, 0.0138 | 0.0309 | 0.0032 | 0.0125 | weak |
| 3.584 | V6 (O p 94%) | C1 (Hg s 45% and O p 32%) | 0.0116, 0.0188, 0.0108 | 0.0109 | 0.0177 | 0.0101 | weak |
| 3.669 | V7 (O p 93%) | C1 (Hg s 45% and O p 32%) | 0.0288, 0.0034, 0.0095 | 0.0278 | 0.0033 | 0.0092 | weak |
| 3.714 | V8 (O p 94%) | C1 (Hg s 45% and O p 32%) | 0.0110, 0.0096, 0.0078 | 0.0107 | 0.0093 | 0.0076 | weak |
| 3.770 | V9 (O p 92%) | C1 (Hg s 45% and O p 32%) | 0.0718, 0.0032, 0.0506 | 0.0711 | 0.0032 | 0.0500 | allowed |
| 3.812 | V10 (O p 93%) | C1 (Hg s 45% and O p 32%) | 0.0724, 0.0201, 0.0059 | 0.0725 | 0.0201 | 0.0059 | allowed |
| 3.885 | V11 (O p 93%) | C1 (Hg s 45% and O p 32%) | 0.0104, 0.0097, 0.0087 | 0.0106 | 0.0099 | 0.0088 | weak |
| 4.047 | V1 (O p 58% and Hg s 26%) | C2 (Sc d 79%) | 0.0061, 0.3683, 0.0102 | 0.0064 | 0.3912 | 0.0108 | allowed |

At (0.5, -0.333, 0.333):

| ΔE (eV) | From | To | r² along x, y, z (Å²) | f along x | f along y | f along z | Kind |
| --- | --- | --- | --- | --- | --- | --- | --- |
| 2.067 | V1 (O p 58% and Hg s 26%) | C1 (Hg s 45% and O p 32%) | 1.6954, 0.0384, 0.1098 | 0.9198 | 0.0208 | 0.0595 | allowed |
| 3.024 | V2 (O p 96%) | C1 (Hg s 45% and O p 32%) | 0.0051, 0.0024, 0.0186 | 0.0040 | 0.0019 | 0.0148 | weak |
| 3.208 | V3 (O p 90%) | C1 (Hg s 45% and O p 32%) | 0.0215, 0.0177, 0.0329 | 0.0181 | 0.0149 | 0.0277 | weak |
| 3.456 | V4 (O p 91%) | C1 (Hg s 45% and O p 32%) | 0.0133, 0.0095, 0.0060 | 0.0121 | 0.0086 | 0.0055 | weak |
| 3.497 | V5 (O p 91%) | C1 (Hg s 45% and O p 32%) | 0.0309, 0.0005, 0.0147 | 0.0283 | 0.0004 | 0.0135 | weak |
| 3.562 | V6 (O p 94%) | C1 (Hg s 45% and O p 32%) | 0.0291, 0.0200, 0.0039 | 0.0272 | 0.0187 | 0.0036 | weak |
| 3.657 | V7 (O p 93%) | C1 (Hg s 45% and O p 32%) | 0.0050, 0.0101, 0.0163 | 0.0048 | 0.0097 | 0.0157 | weak |
| 3.737 | V8 (O p 93%) | C1 (Hg s 45% and O p 32%) | 0.0041, 0.0294, 0.0056 | 0.0040 | 0.0288 | 0.0055 | weak |
| 3.800 | V9 (O p 93%) | C1 (Hg s 45% and O p 32%) | 0.0433, 0.0120, 0.0420 | 0.0432 | 0.0120 | 0.0419 | weak |
| 3.855 | V10 (O p 95%) | C1 (Hg s 45% and O p 32%) | 0.0012, 0.0003, 0.0316 | 0.0013 | 0.0003 | 0.0320 | weak |
| 3.940 | V11 (O p 94%) | C1 (Hg s 45% and O p 32%) | 0.0399, 0.0027, 0.0343 | 0.0412 | 0.0028 | 0.0355 | weak |
| 4.204 | V1 (O p 58% and Hg s 26%) | C2 (Sc d 71% and O p 12%) | 0.0444, 0.1807, 0.0149 | 0.0490 | 0.1994 | 0.0165 | allowed |

At (0.5, 0, 0):

| ΔE (eV) | From | To | r² along x, y, z (Å²) | f along x | f along y | f along z | Kind |
| --- | --- | --- | --- | --- | --- | --- | --- |
| 2.101 | V1 (O p 55% and Hg s 28%) | C1 (Hg s 46% and O p 31%) | 2.5331, 0.0181, 0.1473 | 1.3967 | 0.0100 | 0.0812 | allowed |
| 2.941 | V2 (O p 97%) | C1 (Hg s 46% and O p 31%) | 0.0003, 0.0049, 0.0640 | 0.0003 | 0.0038 | 0.0494 | weak |
| 3.150 | V3 (O p 87%) | C1 (Hg s 46% and O p 31%) | 0.0275, 0.0771, 0.0246 | 0.0227 | 0.0638 | 0.0203 | allowed |
| 3.308 | V4 (O p 87% and Hg d 10%) | C1 (Hg s 46% and O p 31%) | 0.0058, 0.0008, 0.0886 | 0.0050 | 0.0007 | 0.0769 | allowed |
| 3.370 | V5 (O p 95%) | C1 (Hg s 46% and O p 31%) | 0.0157, 0.0338, 0.1007 | 0.0138 | 0.0299 | 0.0891 | allowed |
| 3.545 | V6 (O p 96%) | C1 (Hg s 46% and O p 31%) | 0.0006, 0.0420, 0.0235 | 0.0005 | 0.0390 | 0.0219 | weak |
| 3.610 | V7 (O p 93%) | C1 (Hg s 46% and O p 31%) | 0.0004, 0.0229, 0.0087 | 0.0004 | 0.0217 | 0.0082 | weak |
| 3.711 | V8 (O p 92%) | C1 (Hg s 46% and O p 31%) | 0.0029, 0.0220, 0.0153 | 0.0029 | 0.0214 | 0.0149 | weak |
| 3.740 | V9 (O p 93%) | C1 (Hg s 46% and O p 31%) | 0.0117, 0.0095, 0.0103 | 0.0115 | 0.0093 | 0.0101 | weak |
| 3.824 | V10 (O p 93%) | C1 (Hg s 46% and O p 31%) | 0.0014, 0.0281, 0.2068 | 0.0014 | 0.0282 | 0.2075 | allowed |
| 3.844 | V11 (O p 95%) | C1 (Hg s 46% and O p 31%) | 0.0001, 0.0014, 0.0226 | 0.0001 | 0.0014 | 0.0227 | weak |
| 4.128 | V1 (O p 55% and Hg s 28%) | C2 (Sc d 78%) | 0.0044, 0.3885, 0.0009 | 0.0048 | 0.4209 | 0.0010 | allowed |

At Γ:

| ΔE (eV) | From | To | r² along x, y, z (Å²) | f along x | f along y | f along z | Kind |
| --- | --- | --- | --- | --- | --- | --- | --- |
| 2.964 | V1 (O p 53% and Hg s 27%) | C1 (Hg s 47% and O p 34%) | 0.2399, 0.0065, 0.0558 | 0.1867 | 0.0050 | 0.0434 | allowed |
| 3.518 | V2 (O p 97%) | C1 (Hg s 47% and O p 34%) | 0.0007, 0.0000, 0.0325 | 0.0006 | 0.0000 | 0.0301 | weak |
| 3.719 | V3 (O p 88%) | C1 (Hg s 47% and O p 34%) | 0.0084, 0.0062, 0.0009 | 0.0082 | 0.0060 | 0.0008 | weak |
| 3.922 | V4 (O p 94%) | C1 (Hg s 47% and O p 34%) | 0.0012, 0.0231, 0.0004 | 0.0012 | 0.0238 | 0.0004 | weak |
| 3.971 | V5 (O p 97%) | C1 (Hg s 47% and O p 34%) | 0.0022, 0.0001, 0.0004 | 0.0023 | 0.0001 | 0.0004 | weak |
| 4.041 | V6 (O p 95%) | C1 (Hg s 47% and O p 34%) | 0.0028, 0.0129, 0.0001 | 0.0029 | 0.0136 | 0.0001 | weak |
| 4.169 | V7 (O p 91%) | C1 (Hg s 47% and O p 34%) | 0.0318, 0.0194, 0.0266 | 0.0348 | 0.0213 | 0.0291 | weak |
| 4.191 | V8 (O p 91%) | C1 (Hg s 47% and O p 34%) | 0.0344, 0.0001, 0.0272 | 0.0378 | 0.0001 | 0.0299 | weak |
| 4.252 | V9 (O p 93%) | C1 (Hg s 47% and O p 34%) | 0.0009, 0.0002, 0.0084 | 0.0010 | 0.0002 | 0.0093 | weak |
| 4.393 | V10 (O p 93%) | C1 (Hg s 47% and O p 34%) | 0.0093, 0.0080, 0.0000 | 0.0107 | 0.0093 | 0.0000 | weak |
| 4.397 | V11 (O p 95%) | C1 (Hg s 47% and O p 34%) | 0.0413, 0.0121, 0.0279 | 0.0476 | 0.0139 | 0.0323 | weak |
| 4.461 | V1 (O p 53% and Hg s 27%) | C2 (Sc d 80%) | 0.0037, 0.3238, 0.0012 | 0.0043 | 0.3790 | 0.0014 | allowed |

The lowest transition, at (0.5, 0, 0.333), goes from O p 58% and Hg s 26% to Hg s 45% and O p 32%. It is allowed, with f = 1.067 along x.

#### The spectrum

These are rows of VASP's imaginary part, every 0.1 eV and then every 0.5, on the 4×4×3 mesh, from just under the gap, before any shift.

```
  frequency dependent IMAGINARY DIELECTRIC FUNCTION (independent particle, no local field effects) density-density
     E(ev)      X         Y         Z        XY        YZ        ZX
    1.800000    0.000000    0.000000    0.000000    0.000000    0.000000    0.000000
    1.900000    0.000000    0.000000    0.000000    0.000000    0.000000    0.000000
    2.000000    0.000000    0.000000    0.000000    0.000000    0.000000    0.000000
    2.100000    4.354717    0.084690    0.278924   -0.334906   -0.090457    1.063346
    2.200000    5.377769    0.126595    0.403165   -0.506510   -0.145337    1.405023
    2.300000    4.655161    0.123240    0.411746   -0.483163   -0.149840    1.314485
    2.400000    3.258859    0.115514    0.463569   -0.426339   -0.169505    1.141552
    2.500000    2.316701    0.103257    0.492346   -0.372516   -0.177370    0.998465
    2.600000    1.948477    0.097243    0.492393   -0.345605   -0.178925    0.913269
    2.700000    0.978320    0.048243    0.241531   -0.173259   -0.087442    0.448261
    2.800000    0.241129    0.010222    0.053531   -0.038732   -0.018231    0.105054
    2.900000    0.034356    0.001398    0.007658   -0.005392   -0.002530    0.015000
    3.000000    0.014723    0.015594    0.074847    0.012480    0.009759    0.016355
    3.100000    0.048133    0.032933    0.193356    0.027256    0.028890    0.048078
    3.200000    0.102040    0.140432    0.242841   -0.002376    0.003588    0.090899
    3.300000    0.145234    0.150480    0.257950    0.007773    0.012978    0.121139
    3.400000    0.160729    0.152092    0.344978    0.020919    0.025721    0.112816
    3.500000    0.207697    0.144146    0.436463    0.020015    0.054434    0.066968
    3.600000    0.277746    0.193229    0.433559    0.000729    0.080159    0.091079
    3.700000    0.305184    0.254988    0.537464   -0.023300    0.085033    0.127862
    3.800000    0.458136    0.300347    0.554269   -0.087288    0.029233    0.060003
    3.900000    0.615612    0.322794    0.689096   -0.159054   -0.036847    0.069820
    4.000000    0.802345    0.305779    0.753627   -0.227889   -0.063629    0.053459
    4.100000    0.879367    1.059622    0.801269   -0.126120   -0.171865    0.076458
    4.200000    1.307416    3.592776    0.866902    0.196413   -0.379552   -0.037651
    4.300000    1.348648    2.752797    0.839520   -0.012859   -0.242760    0.029444
    4.400000    1.275561    1.223965    0.779039   -0.225847   -0.118623    0.104461
    4.500000    1.069840    0.554651    0.699237   -0.366316   -0.123254    0.053549
    4.600000    1.070675    0.731009    0.668621   -0.441171   -0.108438    0.005466
    4.700000    0.977510    0.567490    0.568209   -0.408765   -0.103351    0.002797
    4.800000    0.917214    0.473593    0.487136   -0.359971   -0.039854   -0.013514
    4.900000    1.037473    3.205568    0.727279    0.055175   -0.347816   -0.110950
    5.000000    1.028517    1.167787    0.653392   -0.170243   -0.082247    0.010422
    5.100000    0.849806    0.713158    0.553168   -0.216044    0.029323    0.110142
    5.200000    0.716829    0.797459    0.560963   -0.251626    0.025393    0.042106
    5.300000    0.714752    0.950365    1.129435   -0.202856    0.029278   -0.229851
    5.400000    0.625931    1.205614    1.268402   -0.005572   -0.117612   -0.192681
    5.500000    0.639700    0.863311    1.150696   -0.032763    0.153716   -0.066916
    5.600000    0.619343    1.112100    2.295985   -0.175750    0.834628   -0.223169
    5.700000    0.734207    0.566383    1.283479   -0.077267    0.197138   -0.081293
    5.800000    0.753779    0.659821    1.938923   -0.068798    0.131860   -0.249585
    5.900000    1.005678    0.538212    1.123421   -0.254301    0.004249   -0.107660
    6.000000    1.077573    0.776458    1.934278   -0.195462    0.031590   -0.025992
    6.100000    0.786549    0.589856    1.804041   -0.184423   -0.002499   -0.103918
    6.200000    1.242681    0.709185    2.047884   -0.081265   -0.063329   -0.090780
    6.300000    1.795776    0.775202    1.999916   -0.212598    0.011365   -0.179075
    6.400000    1.198306    0.649530    1.723209    0.036701    0.000135   -0.298719
    6.500000    1.368458    0.927655    2.865152   -0.026197   -0.003771   -0.311746
    6.600000    1.433693    0.812332    1.224267   -0.070905    0.039831   -0.083814
    6.700000    2.028686    1.419318    2.609094   -0.085812    0.084186   -0.534667
    6.800000    1.650203    1.154881    1.814399   -0.129710    0.017939   -0.312388
    6.900000    2.147151    1.882917    2.761433   -0.176643    0.169996   -0.480222
    7.000000    2.014194    1.297999    2.071938   -0.138504    0.068833   -0.038823
    7.100000    1.914261    1.454619    2.049419    0.085559    0.018428    0.050509
    7.200000    1.995111    1.594148    1.906783    0.184723    0.110000    0.044381
    7.300000    1.967977    1.439569    1.543028    0.179807    0.095560   -0.119688
    7.400000    1.970718    1.782117    1.759899    0.014766    0.013340   -0.073670
    7.500000    2.176393    1.918315    2.077958    0.234561   -0.010475   -0.107046
    7.600000    2.283240    1.953635    2.264794   -0.052176    0.142776    0.065382
    7.700000    1.883688    1.824326    2.135295   -0.036119    0.131818    0.020699
    7.800000    2.376095    1.852359    2.750253   -0.035482    0.108965    0.266117
    7.900000    2.171542    1.646728    2.039244   -0.158605   -0.027060    0.094052
    8.000000    2.448790    2.066760    2.483404   -0.103384    0.001575    0.265090
    8.100000    2.118220    1.894688    2.501433   -0.137009    0.037601    0.247521
    8.200000    2.095674    2.036041    2.435084   -0.221810    0.153819    0.052314
    8.300000    2.057498    2.062022    2.779397   -0.021917    0.158953    0.199755
    8.400000    1.993456    1.916288    2.406026   -0.129983    0.360847    0.054116
    8.500000    2.024516    2.157441    2.692079    0.040477    0.128408    0.216590
    8.600000    2.023438    1.935526    2.587145   -0.178960    0.165503    0.175974
    8.700000    2.209125    2.061835    2.905454   -0.031179    0.110914    0.344090
    8.800000    2.063039    1.941450    2.681522   -0.009237    0.142106    0.086133
    8.900000    2.173913    2.027406    2.884978   -0.058448    0.011893    0.285262
    9.000000    2.367845    1.860938    2.605138   -0.031615    0.039115    0.259953
    9.100000    2.118967    1.856897    2.696998    0.029352   -0.061382    0.152354
    9.200000    2.308654    2.137230    2.844573    0.098365   -0.100971    0.265137
    9.300000    2.235404    1.734199    2.437352   -0.068781   -0.097485    0.370210
    9.400000    2.111391    1.974121    2.707207    0.058110   -0.040834    0.260121
    9.500000    2.120944    1.963885    2.262234   -0.056492   -0.080080    0.098393
    9.600000    2.269365    2.023850    2.437119   -0.058921   -0.096531    0.071463
    9.700000    2.082593    2.075065    2.473154   -0.043850   -0.218083    0.239896
    9.800000    2.179462    2.279709    2.719329   -0.007000   -0.144173    0.190593
    9.900000    2.130517    2.173728    2.410467    0.047292   -0.074438    0.100735
   10.000000    2.085410    2.329731    2.592664    0.084477   -0.021016    0.080959
   10.100000    2.161069    2.126654    2.431843    0.100184    0.009727    0.053914
   10.200000    2.046410    2.111213    2.429016    0.096758    0.004569    0.036948
   10.300000    2.182374    2.226620    2.418617   -0.001516   -0.015252   -0.021573
   10.400000    2.088633    2.178761    2.360005   -0.101618   -0.117325   -0.055775
   10.500000    2.288138    2.379072    2.379202   -0.050250   -0.092456    0.041115
   10.600000    2.342297    2.329335    2.531511   -0.047891   -0.137958    0.155960
   10.700000    2.207092    2.484548    2.349377   -0.023949   -0.118448    0.099305
   10.800000    2.536395    2.550818    2.391066    0.030563    0.044200    0.104137
   10.900000    2.579453    2.637261    2.655239    0.171433   -0.009828   -0.007377
   11.000000    2.593672    2.619765    2.497509    0.122749    0.024266   -0.019845
   11.100000    2.450426    2.745237    2.451649    0.054186   -0.056269    0.051108
   11.200000    2.765059    2.769376    2.363377    0.215865   -0.027593   -0.011675
   11.300000    2.617140    2.743190    2.234945    0.206404   -0.012183    0.105138
   11.400000    2.671631    2.851973    2.306310    0.026448   -0.003575    0.063398
   11.500000    2.715151    2.727121    2.226837    0.106152   -0.068327    0.020294
   11.600000    2.823405    3.205119    2.211948   -0.029357   -0.035906   -0.117672
   11.700000    2.734335    3.057814    2.188223   -0.019717    0.005204   -0.068816
   11.800000    2.960350    3.016288    2.291235   -0.007320   -0.030185   -0.061497
   11.900000    2.968374    3.149299    2.284531    0.008095   -0.059960   -0.167355
   12.000000    3.197647    3.402156    2.310836    0.020960   -0.097893   -0.061923
   12.500000    3.097471    3.696434    2.265742    0.011162   -0.039001   -0.201596
   13.000000    3.136497    3.366192    2.319815   -0.054336   -0.104398   -0.088752
   13.500000    3.067007    3.263302    2.479328   -0.003579   -0.021813   -0.002831
   14.000000    2.853417    2.990649    2.494906    0.017371    0.070112    0.073002
   14.500000    2.912930    3.067899    2.915965    0.073524    0.042983   -0.029664
   15.000000    2.801209    2.697945    3.001438   -0.043465   -0.006642    0.057787
   15.500000    2.987498    2.689339    2.890200    0.020125    0.038263    0.110581
   16.000000    2.835476    2.693718    2.949761    0.051576   -0.002462    0.073624
   16.500000    2.930067    2.708733    3.043843    0.047286   -0.019437    0.107134
   17.000000    2.668482    2.566246    2.691456   -0.027027    0.037291   -0.083560
   17.500000    2.685753    2.543241    2.501697   -0.062700    0.012417    0.045893
   18.000000    2.500256    2.625635    2.294403    0.062084   -0.036640   -0.023390
   18.500000    2.327391    2.503608    2.301669   -0.019605   -0.016295    0.059391
   19.000000    2.073378    2.066012    2.133478   -0.066462    0.051951   -0.082732
   19.500000    1.925274    1.967911    2.216025    0.018056    0.020877   -0.027816
   20.000000    1.653267    1.628104    1.684845    0.021427    0.058851   -0.053377
   20.500000    1.459306    1.433057    1.417631    0.014762    0.015835   -0.023904
   21.000000    1.197486    1.274709    1.185879    0.014437    0.025556   -0.046408
   21.500000    1.113981    1.090494    1.040866   -0.020331   -0.017488   -0.012605
   22.000000    0.977113    1.008326    0.892619    0.023494   -0.022280   -0.020841
   22.500000    0.818548    0.856022    0.789839    0.007015    0.000535    0.018982
```

Every transition under 30 eV was moved up by the 0.701 eV that brings the gap to HSE06's, with its dipole kept, and ε₁ was found again. That takes the mean static permittivity from 3.55 to 3.34, with principal values from 3.13 to 3.69.

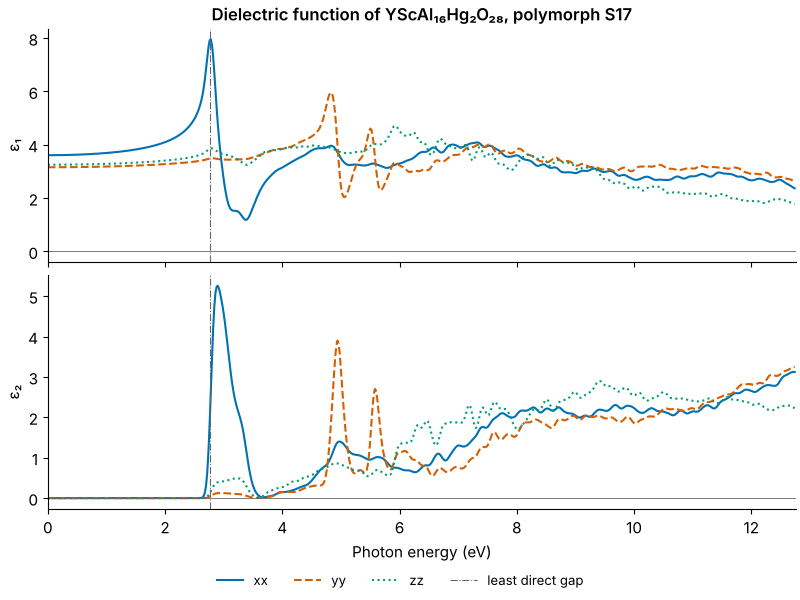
The real (top) and imaginary (bottom) diagonal parts of the dielectric tensor from independent transitions in r²SCAN+rVV10, moved up by 0.70 eV to HSE06's gap, smoothed by 0.05 eV.

The table gives the tensor that results, in the axes above, each value as a mean over 0.02 eV. The complex index is n + ik = √ε, the absorption coefficient is α = 4πk/λ, and the reflectance face on is |(√ε − 1)/(√ε + 1)|². In the table n, k and α are those of the mean of the tensor's diagonal, and R is the mean over its three principal polarisations.

| Energy (eV) | ε₁ xx | ε₁ yy | ε₁ zz | ε₁ xy | ε₁ xz | ε₁ yz | ε₂ xx | ε₂ yy | ε₂ zz | ε₂ xy | ε₂ xz | ε₂ yz | n | k | α (1/µm) | R (%) |
| --- | --- | --- | --- | --- | --- | --- | --- | --- | --- | --- | --- | --- | --- | --- | --- | --- |
| 0.0 | 3.61 | 3.16 | 3.25 | -0.10 | 0.15 | -0.02 | 0.00 | 0.00 | 0.00 | 0.00 | 0.00 | 0.00 | 1.828 | 0.000 | 0.00 | 8.6 |
| 0.5 | 3.63 | 3.16 | 3.26 | -0.10 | 0.16 | -0.02 | 0.00 | 0.00 | 0.00 | 0.00 | 0.00 | 0.00 | 1.831 | 0.000 | 0.00 | 8.6 |
| 1.0 | 3.69 | 3.18 | 3.29 | -0.11 | 0.17 | -0.03 | 0.00 | 0.00 | 0.00 | 0.00 | 0.00 | 0.00 | 1.840 | 0.000 | 0.00 | 8.7 |
| 1.5 | 3.82 | 3.22 | 3.33 | -0.12 | 0.20 | -0.03 | 0.00 | 0.00 | 0.00 | 0.00 | 0.00 | 0.00 | 1.859 | 0.000 | 0.00 | 9.0 |
| 1.8 | 3.96 | 3.25 | 3.37 | -0.14 | 0.24 | -0.04 | 0.00 | 0.00 | 0.00 | 0.00 | 0.00 | 0.00 | 1.878 | 0.000 | 0.00 | 9.3 |
| 1.9 | 4.02 | 3.26 | 3.39 | -0.14 | 0.25 | -0.04 | 0.00 | 0.00 | 0.00 | 0.00 | 0.00 | 0.00 | 1.886 | 0.000 | 0.00 | 9.4 |
| 2.0 | 4.10 | 3.28 | 3.41 | -0.15 | 0.27 | -0.04 | 0.00 | 0.00 | 0.00 | 0.00 | 0.00 | 0.00 | 1.895 | 0.000 | 0.00 | 9.5 |
| 2.1 | 4.19 | 3.29 | 3.43 | -0.16 | 0.30 | -0.04 | 0.00 | 0.00 | 0.00 | 0.00 | 0.00 | 0.00 | 1.907 | 0.000 | 0.00 | 9.7 |
| 2.2 | 4.30 | 3.31 | 3.45 | -0.17 | 0.33 | -0.05 | 0.00 | 0.00 | 0.00 | 0.00 | 0.00 | 0.00 | 1.920 | 0.000 | 0.00 | 9.9 |
| 2.3 | 4.45 | 3.32 | 3.48 | -0.19 | 0.37 | -0.05 | 0.00 | 0.00 | 0.00 | 0.00 | 0.00 | 0.00 | 1.937 | 0.000 | 0.00 | 10.1 |
| 2.4 | 4.65 | 3.34 | 3.51 | -0.21 | 0.42 | -0.06 | 0.00 | 0.00 | 0.00 | 0.00 | 0.00 | 0.00 | 1.959 | 0.000 | 0.00 | 10.4 |
| 2.5 | 4.95 | 3.37 | 3.56 | -0.24 | 0.50 | -0.07 | 0.00 | 0.00 | 0.00 | 0.00 | 0.00 | 0.00 | 1.989 | 0.000 | 0.00 | 10.8 |
| 2.6 | 5.43 | 3.40 | 3.62 | -0.28 | 0.63 | -0.08 | 0.00 | 0.00 | 0.00 | 0.00 | 0.00 | 0.00 | 2.037 | 0.000 | 0.00 | 11.4 |
| 2.7 | 6.51 | 3.44 | 3.72 | -0.38 | 0.92 | -0.11 | 0.00 | 0.00 | 0.00 | 0.00 | 0.00 | 0.00 | 2.135 | 0.000 | 0.00 | 12.6 |
| 2.8 | 9.00 | 3.53 | 3.95 | -0.64 | 1.59 | -0.19 | 4.28 | 0.08 | 0.27 | -0.33 | 1.05 | -0.09 | 2.366 | 0.327 | 9.28 | 15.8 |
| 2.9 | 4.47 | 3.46 | 3.72 | -0.27 | 0.52 | -0.10 | 5.38 | 0.13 | 0.40 | -0.51 | 1.41 | -0.15 | 2.029 | 0.486 | 14.27 | 14.8 |
| 3.0 | 2.66 | 3.45 | 3.64 | -0.11 | 0.08 | -0.06 | 4.66 | 0.12 | 0.41 | -0.48 | 1.32 | -0.15 | 1.862 | 0.465 | 14.14 | 14.1 |
| 3.1 | 1.50 | 3.44 | 3.61 | 0.01 | -0.23 | -0.03 | 3.27 | 0.12 | 0.46 | -0.43 | 1.14 | -0.17 | 1.728 | 0.371 | 11.67 | 12.7 |
| 3.2 | 1.54 | 3.45 | 3.50 | 0.08 | -0.40 | 0.01 | 2.32 | 0.10 | 0.49 | -0.37 | 1.00 | -0.18 | 1.707 | 0.285 | 9.24 | 11.1 |
| 3.3 | 1.42 | 3.46 | 3.37 | 0.16 | -0.62 | 0.07 | 1.95 | 0.10 | 0.49 | -0.35 | 0.91 | -0.18 | 1.678 | 0.252 | 8.44 | 10.7 |
| 3.4 | 1.07 | 3.46 | 3.19 | 0.28 | -0.92 | 0.15 | 0.98 | 0.05 | 0.24 | -0.17 | 0.45 | -0.09 | 1.610 | 0.132 | 4.55 | 8.8 |
| 3.5 | 1.67 | 3.53 | 3.38 | 0.19 | -0.67 | 0.11 | 0.25 | 0.01 | 0.05 | -0.04 | 0.11 | -0.02 | 1.691 | 0.031 | 1.08 | 6.7 |
| 3.6 | 2.21 | 3.60 | 3.55 | 0.11 | -0.46 | 0.08 | 0.04 | 0.00 | 0.01 | -0.01 | 0.02 | 0.00 | 1.766 | 0.004 | 0.15 | 7.6 |
| 3.7 | 2.60 | 3.69 | 3.77 | 0.08 | -0.30 | 0.07 | 0.01 | 0.01 | 0.07 | 0.01 | 0.02 | 0.01 | 1.832 | 0.009 | 0.34 | 8.6 |
| 3.8 | 2.83 | 3.75 | 3.75 | 0.02 | -0.25 | 0.04 | 0.05 | 0.03 | 0.19 | 0.03 | 0.05 | 0.03 | 1.856 | 0.025 | 0.95 | 8.9 |
| 3.9 | 3.07 | 3.89 | 3.84 | -0.01 | -0.16 | 0.02 | 0.10 | 0.13 | 0.24 | 0.00 | 0.09 | 0.01 | 1.898 | 0.042 | 1.66 | 9.6 |
| 4.0 | 3.14 | 3.83 | 3.83 | -0.03 | -0.21 | 0.02 | 0.15 | 0.15 | 0.26 | 0.01 | 0.12 | 0.01 | 1.898 | 0.049 | 1.97 | 9.6 |
| 4.1 | 3.29 | 3.90 | 3.92 | -0.04 | -0.22 | 0.03 | 0.16 | 0.15 | 0.34 | 0.02 | 0.11 | 0.03 | 1.926 | 0.057 | 2.36 | 10.0 |
| 4.2 | 3.40 | 3.97 | 3.86 | -0.09 | -0.22 | 0.00 | 0.21 | 0.14 | 0.44 | 0.02 | 0.07 | 0.05 | 1.935 | 0.068 | 2.88 | 10.2 |
| 4.3 | 3.52 | 4.10 | 3.94 | -0.11 | -0.17 | -0.02 | 0.28 | 0.19 | 0.43 | 0.00 | 0.09 | 0.08 | 1.965 | 0.077 | 3.34 | 10.6 |
| 4.4 | 3.63 | 4.19 | 3.94 | -0.14 | -0.19 | -0.09 | 0.31 | 0.26 | 0.54 | -0.02 | 0.13 | 0.09 | 1.982 | 0.092 | 4.12 | 10.9 |
| 4.5 | 3.81 | 4.31 | 3.98 | -0.18 | -0.21 | -0.16 | 0.45 | 0.30 | 0.55 | -0.08 | 0.06 | 0.03 | 2.011 | 0.108 | 4.91 | 11.4 |
| 4.6 | 3.89 | 4.48 | 3.97 | -0.15 | -0.21 | -0.16 | 0.61 | 0.32 | 0.69 | -0.16 | 0.07 | -0.04 | 2.033 | 0.133 | 6.21 | 11.8 |
| 4.7 | 3.84 | 4.88 | 3.91 | -0.06 | -0.18 | -0.17 | 0.80 | 0.31 | 0.75 | -0.23 | 0.05 | -0.06 | 2.057 | 0.151 | 7.18 | 12.2 |
| 4.8 | 3.97 | 6.12 | 3.92 | 0.12 | -0.22 | -0.26 | 0.88 | 1.05 | 0.80 | -0.13 | 0.08 | -0.17 | 2.171 | 0.209 | 10.18 | 13.8 |
| 4.9 | 3.91 | 5.89 | 3.79 | 0.15 | -0.24 | -0.10 | 1.31 | 3.58 | 0.87 | 0.19 | -0.03 | -0.38 | 2.174 | 0.442 | 21.95 | 15.0 |
| 5.0 | 3.48 | 1.85 | 3.70 | -0.44 | -0.12 | 0.18 | 1.35 | 2.78 | 0.84 | -0.01 | 0.03 | -0.24 | 1.795 | 0.462 | 23.39 | 12.2 |
| 5.1 | 3.22 | 2.05 | 3.68 | -0.40 | -0.16 | 0.11 | 1.26 | 1.23 | 0.77 | -0.22 | 0.11 | -0.12 | 1.755 | 0.310 | 16.05 | 8.9 |
| 5.2 | 3.27 | 2.87 | 3.70 | -0.25 | -0.24 | 0.09 | 1.07 | 0.56 | 0.70 | -0.37 | 0.06 | -0.12 | 1.823 | 0.213 | 11.22 | 9.1 |
| 5.3 | 3.26 | 3.48 | 3.81 | -0.15 | -0.21 | 0.03 | 1.07 | 0.73 | 0.67 | -0.44 | 0.00 | -0.11 | 1.888 | 0.218 | 11.69 | 10.1 |
| 5.4 | 3.21 | 3.62 | 3.74 | 0.09 | -0.21 | 0.12 | 0.99 | 0.57 | 0.57 | -0.41 | 0.00 | -0.10 | 1.886 | 0.189 | 10.32 | 10.0 |
| 5.5 | 3.28 | 5.18 | 3.97 | 0.25 | -0.23 | -0.01 | 0.92 | 0.52 | 0.49 | -0.36 | -0.01 | -0.04 | 2.042 | 0.157 | 8.76 | 12.0 |
| 5.6 | 3.25 | 2.48 | 4.01 | 0.06 | -0.15 | 0.22 | 1.04 | 3.20 | 0.73 | 0.05 | -0.11 | -0.35 | 1.857 | 0.446 | 25.30 | 12.6 |
| 5.7 | 3.21 | 2.30 | 4.01 | -0.06 | -0.08 | 0.33 | 1.02 | 1.17 | 0.65 | -0.17 | 0.01 | -0.08 | 1.801 | 0.263 | 15.21 | 9.2 |
| 5.8 | 3.12 | 2.72 | 4.19 | 0.00 | -0.19 | 0.24 | 0.85 | 0.74 | 0.56 | -0.21 | 0.11 | 0.03 | 1.839 | 0.195 | 11.46 | 9.2 |
| 5.9 | 3.27 | 3.58 | 4.87 | 0.05 | -0.37 | 0.16 | 0.72 | 0.79 | 0.56 | -0.25 | 0.04 | 0.03 | 1.983 | 0.174 | 10.41 | 11.1 |
| 6.0 | 3.29 | 3.12 | 4.41 | 0.16 | -0.30 | 0.19 | 0.71 | 0.96 | 1.14 | -0.20 | -0.23 | 0.03 | 1.915 | 0.245 | 14.88 | 10.4 |
| 6.1 | 3.39 | 3.09 | 4.32 | 0.19 | -0.14 | 0.27 | 0.63 | 1.21 | 1.28 | -0.01 | -0.20 | -0.12 | 1.917 | 0.271 | 16.76 | 10.7 |
| 6.2 | 3.42 | 2.94 | 4.38 | -0.01 | -0.03 | 0.62 | 0.64 | 0.87 | 1.16 | -0.03 | -0.07 | 0.15 | 1.907 | 0.233 | 14.67 | 10.2 |
| 6.3 | 3.60 | 2.99 | 4.30 | 0.00 | -0.16 | 0.18 | 0.62 | 1.10 | 2.25 | -0.17 | -0.22 | 0.81 | 1.936 | 0.342 | 21.82 | 11.5 |
| 6.4 | 3.81 | 3.18 | 4.33 | 0.11 | -0.15 | -0.26 | 0.74 | 0.62 | 1.37 | -0.08 | -0.08 | 0.22 | 1.956 | 0.233 | 15.11 | 11.0 |
| 6.5 | 3.70 | 2.81 | 3.37 | -0.08 | -0.10 | -0.15 | 0.76 | 0.68 | 1.98 | -0.06 | -0.24 | 0.14 | 1.841 | 0.309 | 20.37 | 10.1 |
| 6.6 | 3.95 | 3.48 | 3.68 | -0.02 | 0.12 | -0.12 | 1.00 | 0.54 | 1.14 | -0.25 | -0.11 | 0.00 | 1.938 | 0.230 | 15.41 | 10.8 |
| 6.7 | 3.61 | 3.30 | 4.45 | 0.05 | -0.17 | -0.04 | 1.10 | 0.81 | 1.88 | -0.19 | -0.03 | 0.08 | 1.972 | 0.320 | 21.73 | 11.7 |
| 6.8 | 3.92 | 3.43 | 3.91 | 0.16 | -0.13 | -0.03 | 0.79 | 0.59 | 1.78 | -0.19 | -0.10 | -0.02 | 1.956 | 0.270 | 18.62 | 11.3 |
| 6.9 | 4.01 | 3.68 | 3.89 | 0.11 | -0.27 | -0.05 | 1.21 | 0.70 | 1.96 | -0.09 | -0.11 | -0.05 | 1.992 | 0.324 | 22.66 | 12.1 |
| 7.0 | 3.88 | 3.59 | 3.89 | 0.21 | -0.12 | 0.04 | 1.58 | 0.75 | 1.92 | -0.18 | -0.22 | 0.03 | 1.979 | 0.359 | 25.46 | 12.2 |
| 7.1 | 4.04 | 3.82 | 4.02 | 0.13 | -0.03 | -0.09 | 1.22 | 0.64 | 1.70 | 0.03 | -0.29 | 0.00 | 2.011 | 0.295 | 21.24 | 12.2 |
| 7.2 | 4.14 | 3.96 | 3.62 | 0.12 | 0.06 | 0.05 | 1.35 | 0.93 | 2.85 | -0.03 | -0.31 | -0.02 | 2.021 | 0.423 | 30.89 | 13.6 |
| 7.3 | 4.08 | 3.93 | 3.66 | -0.02 | -0.02 | -0.01 | 1.44 | 0.85 | 1.30 | -0.07 | -0.09 | 0.01 | 1.995 | 0.300 | 22.17 | 12.0 |
| 7.4 | 3.92 | 3.88 | 3.86 | 0.02 | -0.04 | 0.18 | 1.94 | 1.37 | 2.52 | -0.11 | -0.50 | 0.08 | 2.029 | 0.479 | 35.92 | 13.8 |
| 7.5 | 3.96 | 3.98 | 3.42 | 0.24 | 0.18 | 0.10 | 1.61 | 1.15 | 1.80 | -0.14 | -0.30 | 0.02 | 1.983 | 0.383 | 29.11 | 12.5 |
| 7.6 | 3.86 | 3.89 | 3.64 | 0.24 | 0.25 | -0.01 | 2.10 | 1.86 | 2.74 | -0.18 | -0.48 | 0.20 | 2.025 | 0.551 | 42.46 | 14.6 |
| 7.7 | 3.80 | 3.65 | 3.23 | 0.27 | 0.42 | -0.04 | 2.02 | 1.31 | 2.09 | -0.12 | -0.06 | 0.07 | 1.943 | 0.464 | 36.25 | 12.6 |
| 7.8 | 3.51 | 3.86 | 3.26 | 0.14 | 0.27 | 0.10 | 1.96 | 1.49 | 2.11 | 0.11 | 0.05 | 0.00 | 1.942 | 0.477 | 37.70 | 12.6 |
| 7.9 | 3.59 | 3.66 | 2.97 | 0.16 | 0.18 | -0.02 | 2.01 | 1.60 | 1.93 | 0.18 | 0.04 | 0.10 | 1.908 | 0.484 | 38.72 | 12.2 |
| 8.0 | 3.75 | 3.89 | 3.25 | 0.02 | 0.13 | -0.06 | 1.99 | 1.44 | 1.57 | 0.18 | -0.12 | 0.09 | 1.952 | 0.427 | 34.59 | 12.3 |
| 8.1 | 3.39 | 3.74 | 3.58 | -0.07 | 0.27 | 0.03 | 2.03 | 1.80 | 1.78 | 0.02 | -0.07 | 0.01 | 1.950 | 0.480 | 39.43 | 12.7 |
| 8.2 | 3.39 | 3.52 | 3.68 | 0.01 | 0.26 | 0.13 | 2.23 | 1.94 | 2.09 | 0.24 | -0.10 | -0.01 | 1.953 | 0.534 | 44.37 | 13.3 |
| 8.3 | 3.22 | 3.49 | 3.46 | -0.09 | 0.15 | 0.06 | 2.30 | 1.97 | 2.28 | -0.05 | 0.07 | 0.16 | 1.927 | 0.567 | 47.69 | 13.3 |
| 8.4 | 3.25 | 3.34 | 3.59 | -0.05 | 0.26 | -0.01 | 1.92 | 1.83 | 2.11 | -0.03 | 0.02 | 0.13 | 1.912 | 0.511 | 43.49 | 12.5 |
| 8.5 | 3.22 | 3.33 | 3.44 | -0.14 | 0.24 | -0.11 | 2.34 | 1.85 | 2.71 | -0.04 | 0.24 | 0.12 | 1.921 | 0.599 | 51.57 | 13.6 |
| 8.6 | 3.09 | 3.42 | 3.09 | -0.07 | 0.20 | -0.11 | 2.16 | 1.64 | 2.05 | -0.15 | 0.10 | -0.02 | 1.864 | 0.523 | 45.63 | 12.1 |
| 8.7 | 3.17 | 3.54 | 3.56 | -0.05 | 0.25 | 0.00 | 2.45 | 2.06 | 2.47 | -0.10 | 0.25 | 0.00 | 1.945 | 0.599 | 52.82 | 13.9 |
| 8.8 | 2.99 | 3.37 | 3.38 | -0.01 | 0.13 | 0.08 | 2.11 | 1.88 | 2.47 | -0.14 | 0.24 | 0.04 | 1.890 | 0.570 | 50.84 | 12.9 |
| 8.9 | 3.02 | 3.40 | 3.35 | 0.15 | 0.07 | 0.09 | 2.09 | 2.02 | 2.44 | -0.22 | 0.05 | 0.14 | 1.894 | 0.576 | 51.93 | 13.0 |
| 9.0 | 2.87 | 3.13 | 3.02 | 0.11 | 0.19 | 0.10 | 2.07 | 2.07 | 2.76 | -0.01 | 0.18 | 0.16 | 1.843 | 0.624 | 56.89 | 13.0 |
| 9.1 | 3.11 | 3.39 | 3.21 | 0.05 | 0.15 | -0.01 | 1.98 | 1.90 | 2.40 | -0.13 | 0.06 | 0.35 | 1.883 | 0.555 | 51.22 | 12.7 |
| 9.2 | 2.96 | 3.21 | 3.18 | 0.03 | 0.17 | -0.15 | 2.02 | 2.14 | 2.67 | 0.03 | 0.22 | 0.13 | 1.867 | 0.610 | 56.84 | 13.1 |
| 9.3 | 3.11 | 3.14 | 3.19 | 0.06 | 0.13 | -0.21 | 2.04 | 1.95 | 2.61 | -0.18 | 0.17 | 0.17 | 1.868 | 0.588 | 55.46 | 12.9 |
| 9.4 | 3.02 | 3.10 | 2.95 | 0.12 | 0.10 | -0.14 | 2.20 | 2.06 | 2.90 | -0.04 | 0.35 | 0.10 | 1.854 | 0.644 | 61.32 | 13.4 |
| 9.5 | 2.94 | 3.04 | 2.57 | 0.11 | -0.03 | -0.18 | 2.08 | 1.95 | 2.70 | -0.01 | 0.09 | 0.15 | 1.800 | 0.623 | 60.01 | 12.7 |
| 9.6 | 3.07 | 3.10 | 2.66 | 0.13 | 0.10 | -0.23 | 2.20 | 2.04 | 2.90 | -0.07 | 0.29 | 0.02 | 1.834 | 0.649 | 63.11 | 13.3 |
| 9.7 | 2.79 | 3.00 | 2.51 | 0.10 | -0.06 | -0.21 | 2.39 | 1.88 | 2.62 | -0.03 | 0.26 | 0.04 | 1.783 | 0.643 | 63.26 | 12.8 |
| 9.8 | 2.97 | 3.19 | 2.70 | 0.11 | 0.02 | -0.24 | 2.11 | 1.85 | 2.67 | 0.03 | 0.15 | -0.06 | 1.823 | 0.607 | 60.25 | 12.7 |
| 9.9 | 2.73 | 3.01 | 2.29 | 0.07 | -0.03 | -0.12 | 2.31 | 2.13 | 2.82 | 0.09 | 0.26 | -0.10 | 1.773 | 0.683 | 68.49 | 13.2 |
| 10.0 | 2.65 | 3.00 | 2.43 | 0.05 | -0.07 | -0.13 | 2.26 | 1.75 | 2.46 | -0.07 | 0.37 | -0.10 | 1.753 | 0.616 | 62.39 | 12.1 |
| 10.1 | 2.71 | 3.19 | 2.38 | 0.07 | -0.21 | -0.12 | 2.12 | 1.98 | 2.72 | 0.06 | 0.26 | -0.04 | 1.779 | 0.638 | 65.34 | 12.8 |
| 10.2 | 2.87 | 3.28 | 2.44 | 0.01 | -0.18 | -0.08 | 2.12 | 1.96 | 2.27 | -0.06 | 0.10 | -0.08 | 1.793 | 0.591 | 61.06 | 12.1 |
| 10.3 | 2.74 | 3.10 | 2.42 | 0.06 | -0.07 | -0.19 | 2.27 | 2.02 | 2.44 | -0.06 | 0.08 | -0.09 | 1.776 | 0.632 | 66.02 | 12.5 |
| 10.4 | 2.65 | 3.22 | 2.41 | 0.14 | -0.10 | -0.09 | 2.10 | 2.08 | 2.49 | -0.05 | 0.24 | -0.21 | 1.776 | 0.625 | 65.93 | 12.4 |
| 10.5 | 2.61 | 3.22 | 2.33 | 0.06 | -0.18 | 0.03 | 2.17 | 2.25 | 2.71 | 0.00 | 0.19 | -0.14 | 1.780 | 0.668 | 71.10 | 13.1 |
| 10.6 | 2.64 | 3.08 | 2.15 | 0.17 | -0.15 | 0.04 | 2.16 | 2.18 | 2.43 | 0.05 | 0.11 | -0.08 | 1.744 | 0.647 | 69.55 | 12.4 |
| 10.7 | 2.83 | 3.10 | 2.23 | 0.07 | -0.20 | 0.04 | 2.08 | 2.31 | 2.57 | 0.08 | 0.08 | -0.02 | 1.775 | 0.654 | 70.92 | 12.9 |
| 10.8 | 2.80 | 3.13 | 2.34 | 0.06 | -0.19 | 0.02 | 2.20 | 2.15 | 2.46 | 0.10 | 0.05 | 0.01 | 1.778 | 0.638 | 69.79 | 12.6 |
| 10.9 | 2.78 | 3.13 | 2.14 | -0.02 | -0.17 | -0.05 | 2.05 | 2.13 | 2.43 | 0.10 | 0.03 | 0.00 | 1.754 | 0.629 | 69.45 | 12.3 |
| 11.0 | 2.85 | 3.08 | 2.22 | -0.12 | -0.11 | -0.09 | 2.17 | 2.22 | 2.40 | 0.00 | -0.02 | -0.02 | 1.768 | 0.641 | 71.47 | 12.5 |
| 11.1 | 2.88 | 3.24 | 2.16 | 0.03 | -0.08 | -0.05 | 2.09 | 2.17 | 2.35 | -0.09 | -0.05 | -0.11 | 1.774 | 0.621 | 69.92 | 12.4 |
| 11.2 | 2.90 | 3.17 | 2.16 | 0.06 | -0.04 | -0.08 | 2.29 | 2.38 | 2.39 | -0.05 | 0.04 | -0.10 | 1.782 | 0.660 | 74.87 | 12.9 |
| 11.3 | 2.72 | 3.13 | 2.03 | 0.13 | -0.06 | -0.02 | 2.34 | 2.34 | 2.54 | -0.05 | 0.15 | -0.14 | 1.759 | 0.684 | 78.30 | 13.1 |
| 11.4 | 2.95 | 3.14 | 2.11 | 0.14 | -0.12 | 0.07 | 2.22 | 2.50 | 2.36 | -0.02 | 0.10 | -0.12 | 1.781 | 0.661 | 76.42 | 13.0 |
| 11.5 | 2.85 | 3.16 | 2.14 | 0.16 | -0.22 | 0.07 | 2.52 | 2.55 | 2.38 | 0.04 | 0.10 | 0.04 | 1.788 | 0.695 | 80.97 | 13.5 |
| 11.6 | 2.92 | 3.11 | 2.01 | 0.07 | -0.18 | -0.05 | 2.55 | 2.62 | 2.64 | 0.16 | 0.00 | -0.01 | 1.790 | 0.727 | 85.43 | 14.1 |
| 11.7 | 2.89 | 3.18 | 2.00 | 0.06 | -0.17 | 0.01 | 2.62 | 2.64 | 2.48 | 0.12 | -0.03 | 0.03 | 1.791 | 0.721 | 85.45 | 13.9 |
| 11.8 | 2.83 | 3.18 | 1.96 | 0.08 | -0.09 | -0.04 | 2.47 | 2.76 | 2.46 | 0.05 | 0.04 | -0.05 | 1.781 | 0.719 | 86.02 | 13.8 |
| 11.9 | 2.68 | 2.93 | 1.99 | -0.02 | -0.13 | -0.03 | 2.74 | 2.76 | 2.36 | 0.20 | -0.01 | -0.03 | 1.757 | 0.746 | 90.01 | 13.9 |
| 12.0 | 2.66 | 2.85 | 1.88 | -0.12 | -0.13 | -0.02 | 2.63 | 2.76 | 2.24 | 0.20 | 0.10 | -0.01 | 1.733 | 0.734 | 89.27 | 13.5 |
| 12.1 | 2.73 | 2.94 | 1.92 | -0.11 | -0.22 | -0.06 | 2.64 | 2.83 | 2.29 | 0.03 | 0.05 | -0.01 | 1.753 | 0.739 | 90.61 | 13.8 |
| 12.2 | 2.72 | 2.84 | 1.77 | -0.15 | -0.14 | 0.02 | 2.73 | 2.74 | 2.24 | 0.10 | 0.02 | -0.07 | 1.732 | 0.743 | 91.90 | 13.7 |
| 12.3 | 2.55 | 2.93 | 1.87 | -0.03 | -0.26 | 0.04 | 2.82 | 3.19 | 2.21 | -0.02 | -0.11 | -0.03 | 1.750 | 0.783 | 97.59 | 14.4 |
| 12.4 | 2.56 | 2.78 | 1.96 | -0.09 | -0.13 | 0.02 | 2.75 | 3.06 | 2.19 | -0.04 | -0.08 | 0.00 | 1.738 | 0.768 | 96.47 | 14.0 |
| 12.5 | 2.76 | 2.85 | 1.93 | -0.01 | -0.19 | -0.05 | 2.97 | 3.03 | 2.31 | -0.02 | -0.06 | -0.03 | 1.769 | 0.783 | 99.19 | 14.5 |
| 12.6 | 2.51 | 2.68 | 1.96 | -0.01 | -0.13 | -0.04 | 2.98 | 3.15 | 2.29 | 0.00 | -0.17 | -0.06 | 1.741 | 0.805 | 102.85 | 14.6 |
| 12.7 | 2.35 | 2.68 | 1.83 | 0.02 | -0.17 | -0.05 | 3.19 | 3.38 | 2.30 | 0.02 | -0.07 | -0.09 | 1.736 | 0.852 | 109.62 | 15.3 |
| 13.0 | 2.18 | 2.29 | 1.86 | 0.09 | -0.14 | 0.00 | 3.09 | 3.23 | 2.21 | -0.11 | -0.17 | -0.01 | 1.681 | 0.846 | 111.47 | 14.8 |
| 13.5 | 1.85 | 1.87 | 1.95 | -0.01 | 0.05 | 0.06 | 3.16 | 3.32 | 2.30 | 0.00 | -0.08 | -0.02 | 1.639 | 0.892 | 122.11 | 15.5 |
| 14.0 | 1.64 | 1.58 | 1.87 | -0.06 | 0.07 | 0.06 | 3.18 | 3.37 | 2.36 | -0.22 | 0.03 | -0.05 | 1.599 | 0.929 | 131.85 | 16.0 |
| 14.5 | 1.26 | 0.98 | 1.96 | 0.04 | 0.04 | 0.08 | 2.85 | 3.18 | 2.36 | 0.07 | 0.02 | 0.01 | 1.504 | 0.930 | 136.68 | 16.0 |
| 15.0 | 1.16 | 1.14 | 1.99 | 0.14 | 0.05 | 0.02 | 2.92 | 3.06 | 2.77 | -0.07 | 0.08 | 0.00 | 1.529 | 0.954 | 145.00 | 16.6 |
| 15.5 | 1.08 | 0.91 | 1.57 | 0.10 | -0.04 | -0.03 | 2.81 | 2.77 | 3.11 | -0.04 | -0.07 | -0.04 | 1.469 | 0.985 | 154.81 | 17.0 |
| 16.0 | 1.11 | 0.85 | 1.23 | 0.01 | 0.03 | 0.05 | 2.92 | 2.75 | 3.15 | -0.13 | 0.11 | 0.08 | 1.448 | 1.015 | 164.53 | 17.5 |
| 16.5 | 0.71 | 0.84 | 1.05 | 0.03 | -0.04 | 0.04 | 2.88 | 2.75 | 2.96 | -0.01 | -0.01 | -0.02 | 1.388 | 1.031 | 172.44 | 18.0 |
| 17.0 | 0.55 | 0.56 | 0.69 | 0.02 | -0.05 | 0.02 | 2.89 | 2.73 | 2.98 | 0.06 | 0.05 | 0.05 | 1.328 | 1.080 | 186.04 | 19.3 |
| 17.5 | 0.48 | 0.38 | 0.40 | 0.01 | -0.08 | 0.00 | 2.66 | 2.64 | 2.90 | 0.08 | 0.01 | 0.02 | 1.262 | 1.082 | 191.94 | 19.7 |
| 18.0 | 0.20 | 0.35 | 0.16 | 0.01 | -0.08 | -0.01 | 2.55 | 2.74 | 2.70 | -0.03 | -0.08 | -0.01 | 1.207 | 1.104 | 201.33 | 20.7 |
| 18.5 | -0.02 | 0.01 | -0.03 | 0.01 | -0.03 | -0.02 | 2.56 | 2.48 | 2.39 | 0.04 | -0.05 | -0.01 | 1.109 | 1.115 | 209.14 | 22.1 |
| 19.0 | -0.22 | -0.15 | -0.04 | -0.05 | 0.02 | 0.01 | 2.31 | 2.43 | 2.33 | -0.09 | -0.04 | -0.06 | 1.054 | 1.117 | 215.04 | 22.9 |
| 19.5 | -0.32 | -0.44 | -0.21 | 0.01 | -0.12 | 0.08 | 2.17 | 2.29 | 2.13 | 0.00 | -0.04 | -0.04 | 0.975 | 1.127 | 222.83 | 24.6 |
| 20.0 | -0.37 | -0.42 | -0.33 | 0.06 | 0.00 | 0.01 | 1.95 | 1.93 | 2.11 | -0.05 | 0.00 | -0.08 | 0.911 | 1.097 | 222.32 | 25.0 |
| 20.5 | -0.44 | -0.53 | -0.67 | 0.03 | 0.05 | 0.06 | 1.72 | 1.81 | 1.89 | -0.04 | -0.03 | 0.06 | 0.819 | 1.103 | 229.22 | 27.6 |
| 21.0 | -0.59 | -0.56 | -0.70 | 0.04 | 0.00 | 0.00 | 1.65 | 1.51 | 1.47 | 0.01 | -0.03 | 0.04 | 0.723 | 1.067 | 227.12 | 29.7 |
| 21.5 | -0.56 | -0.47 | -0.53 | 0.02 | 0.01 | -0.02 | 1.37 | 1.40 | 1.31 | 0.01 | -0.04 | 0.03 | 0.684 | 0.994 | 216.69 | 28.5 |
| 22.0 | -0.51 | -0.52 | -0.49 | 0.01 | 0.00 | -0.03 | 1.17 | 1.23 | 1.10 | -0.01 | -0.02 | 0.03 | 0.620 | 0.943 | 210.35 | 29.5 |
| 22.5 | -0.47 | -0.45 | -0.44 | 0.02 | 0.01 | 0.02 | 1.00 | 0.99 | 0.96 | -0.01 | 0.01 | -0.03 | 0.560 | 0.876 | 199.88 | 30.0 |
| 23.0 | -0.39 | -0.38 | -0.30 | 0.05 | 0.02 | 0.01 | 0.92 | 0.89 | 0.87 | 0.02 | 0.01 | -0.01 | 0.550 | 0.812 | 189.26 | 28.2 |

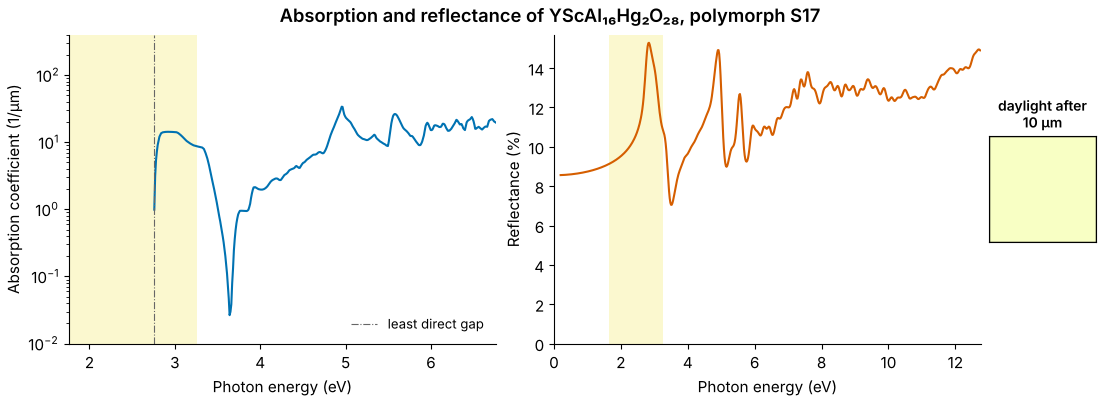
The absorption coefficient of the mean permittivity (left), and the reflectance face on as a mean over polarisations, smoothed by 0.05 eV (middle), moved up by 0.70 eV to HSE06's gap. Yellow marks the visible range. The square is the colour of daylight after 10 µm of the crystal, with no loss to reflection.

Daylight that has passed 10 µm of the crystal has the CIELAB coordinates L* 100, a* -14, b* 30, which is yellow-green. With no shift it has L* 44, a* 90, b* 28, which is red. Daylight and the eye are the CIE's standards, D65 and the observer of 1931.

These are the most prominent peaks of the mean ε₂ between bands below 13 eV, after smoothing by 0.1 eV. The shares are those of the transitions within 0.25 eV of each, by the shells on which they start and end.

| Energy (eV) | ε₂ | Largest shares |
| --- | --- | --- |
| 2.94 | 1.69 | O p → Hg s 26%, O p → O p 18% and Hg s → Hg s 12% |
| 4.96 | 1.66 | O p → Hg s 24%, O p → O p 20% and O p → Sc d 19% |
| 5.60 | 1.18 | O p → Hg s 27%, O p → O p 22% and O p → Sc d 13% |

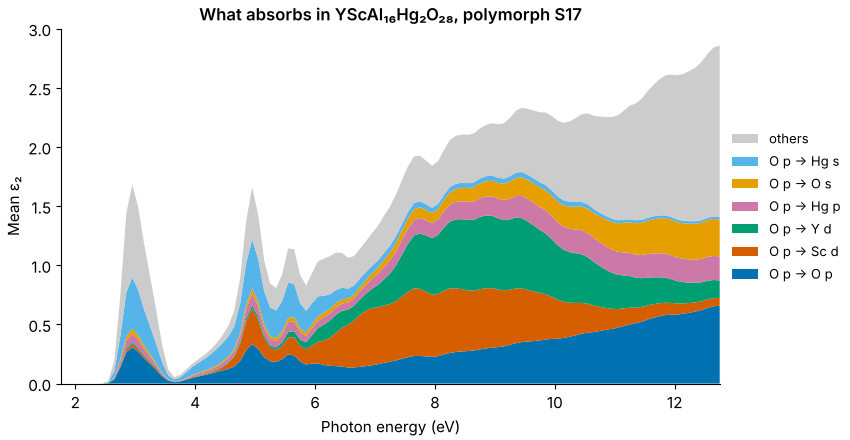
The mean ε₂, moved up by 0.70 eV to HSE06's gap, smoothed by 0.1 eV and split by the shells on which its transitions start and end. The shares are those at the coarser mesh's points, by the states' weights in the atoms' spheres.

#### Energy loss and films

A fast electron loses energy in proportion to −Im(1/ε), which peaks at a plasmon, where ε₁ passes through zero. A peak at which ε₁ stays far from zero comes from transitions between bands, and the main plasmon can lie above the range shown. Local fields, which are left out, move such peaks, and transitions above 30 eV count here only by their static part. The curve is highest near the end of its range, and isn't reliable there, since local fields can damp such a rise strongly and the calculated bands are running out.

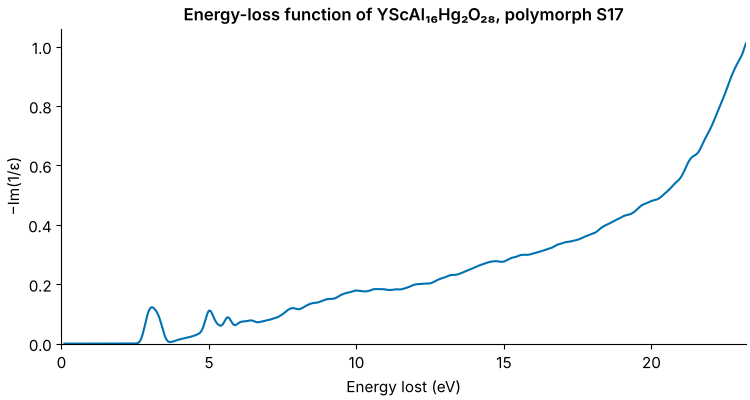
The loss function of the mean permittivity, as fast electrons would see it at small angles, moved up by 0.70 eV to HSE06's gap, smoothed by 0.1 eV.

| Peak (eV) | −Im(1/ε) | ε₁ there | ε₂ there |
| --- | --- | --- | --- |
| 3.08 | 0.12 | 2.88 | 1.38 |

A free-standing film of thickness d passes the share |(1 − r²) e^(iδ) / (1 − r² e^(2iδ))|² of the light, with r = (√ε − 1)/(√ε + 1) and δ = 2π √ε d/λ. The table gives it in %, for the mean permittivity.

| Wavelength (nm) | 50 nm | 200 nm | 1000 nm |
| --- | --- | --- | --- |
| 193 | 31.0 | 1.4 | 0.0 |
| 248 | 27.3 | 0.8 | 0.0 |
| 355 | 73.0 | 74.5 | 24.5 |
| 405 | 40.9 | 6.4 | 0.0 |
| 486 | 65.3 | 69.1 | 75.2 |
| 589 | 74.3 | 76.6 | 67.8 |
| 656 | 78.0 | 91.4 | 81.1 |
| 1064 | 89.8 | 77.8 | 70.4 |
| 1550 | 94.8 | 70.7 | 74.1 |
| 2500 | 97.9 | 79.3 | 71.1 |

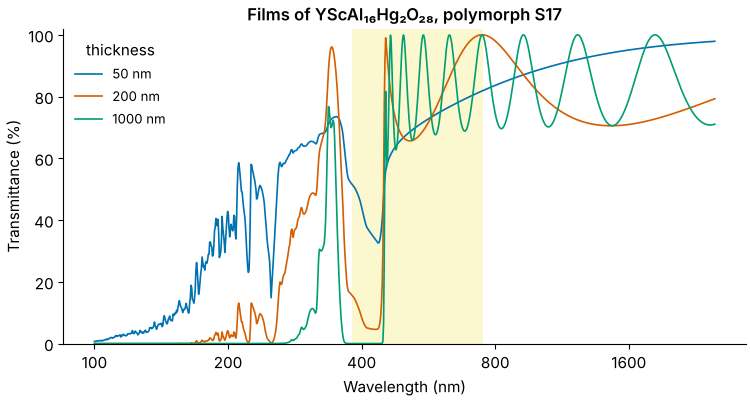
The transmittance of free-standing films of fine grains, with their interference fringes, moved up by 0.70 eV to HSE06's gap. Yellow marks the visible range.

#### Refractive index

Under the gap the principal indices are the roots of the tensor's eigenvalues, and the birefringence is the greatest less the least. The lattice's part, which lowers the index in the infrared, is left out.

| Wavelength (nm) | Least | Middle | Greatest | Mean | Birefringence |
| --- | --- | --- | --- | --- | --- |
| 486 | 1.829 | 1.846 | 2.318 | 1.998 | 0.489 |
| 589 | 1.806 | 1.824 | 2.079 | 1.903 | 0.273 |
| 656 | 1.798 | 1.817 | 2.032 | 1.882 | 0.234 |
| 1064 | 1.780 | 1.799 | 1.953 | 1.844 | 0.173 |
| 1550 | 1.775 | 1.793 | 1.935 | 1.834 | 0.160 |
| 2500 | 1.772 | 1.790 | 1.925 | 1.829 | 0.153 |
| 5000 | 1.771 | 1.789 | 1.921 | 1.827 | 0.151 |

The Abbe number is (n₅₈₉ − 1)/(n₄₈₆ − n₆₅₆) = 0.9031/0.11568 = 8. Infrared phonons and excitons, which are missing, would both lower it.

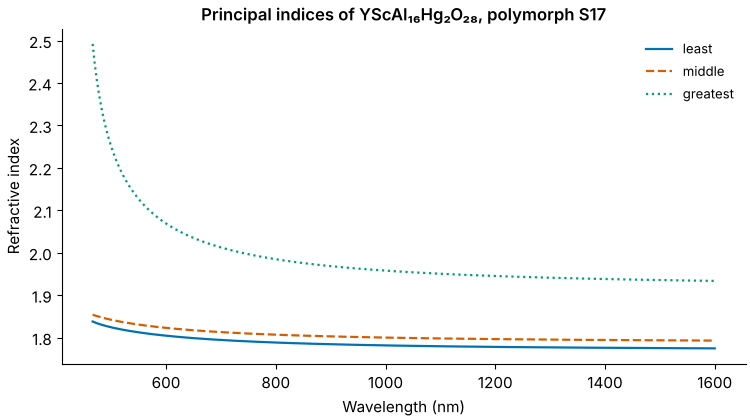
The three principal refractive indices where the crystal doesn't absorb by direct transitions, moved up by 0.70 eV to HSE06's gap. The lattice's part is left out.

Up to 2.07 eV the mean permittivity fits Sellmeier's form n² = 2.8167 + 0.5239 λ²/(λ² − 0.12478), with λ in µm, and misses by 4.4e-04 as a root mean square. From it come the group index, n − λ dn/dλ, and the dispersion of the group velocity, λ³/(2πc²) d²n/dλ². The lattice's part, which turns the dispersion negative in the infrared, is left out.

| Wavelength (nm) | Index | Group index | Dispersion (fs²/mm) |
| --- | --- | --- | --- |
| 656 | 1.885 | 2.045 | 845 |
| 1064 | 1.845 | 1.885 | 259 |
| 1550 | 1.836 | 1.852 | 145 |
| 2500 | 1.831 | 1.837 | 81 |

#### Excitons

The gap is indirect, so this is the exciton between the two band edges, and not the one that light makes directly. The band structure's run gave the edges' curvatures along x, y and z, as inverse masses in units of the free electron's: 0.352, 0.042, 0.315 for holes and 1.869, 0.262, 0.262 for electrons. Their means are 0.236 and 0.798, so the reduced mass is μ = 1/(0.236 + 0.798) = 0.967. With the electronic permittivity ε = 3.34, the hydrogen model binds an exciton by 13.606 eV × μ/ε² = 1179 meV, at a radius of 0.529 Å × ε/μ = 1.8 Å. That radius is under 8 Å, the least at which the model is trusted here, so the number only says that the exciton is tightly bound.

#### As a solar absorber

A film of thickness d with a mirror behind it absorbs the share 1 − exp(−2αd) of each energy in the standard spectrum AM1.5G (ASTM G173, 1000 W/m²), which gives its short-circuit current J. Its dark current is taken as the emission of a perfect absorber with its gap of 2.7023 eV, without spin–orbit coupling, at 300 K: J₀ = 2πq (kT)³ (x² + 2x + 2) exp(−x)/(h³c²) = 1.22e-39 mA/cm², with q the electron's charge and x the gap over kT. So a weak edge lowers the current, and isn't allowed to raise the open-circuit voltage, V = kT ln(J/J₀ + 1)/q. The efficiency is the greatest power on the diode's curve, J × V × the fill factor, over the sunlight's. All the sunlight above the gap would give 4.0 mA/cm² and 8.8%, which is Shockley and Queisser's limit. Defects, reflection and transport are left out.

| Thickness (nm) | J (mA/cm²) | Share of the light above the gap (%) | V (V) | Fill factor | Efficiency (%) |
| --- | --- | --- | --- | --- | --- |
| 50 | 1.92 | 48 | 2.333 | 0.940 | 4.2 |
| 100 | 2.56 | 64 | 2.341 | 0.940 | 5.6 |
| 200 | 2.92 | 74 | 2.344 | 0.940 | 6.4 |
| 500 | 3.14 | 79 | 2.346 | 0.940 | 6.9 |
| 1000 | 3.25 | 82 | 2.347 | 0.940 | 7.2 |
| 2000 | 3.32 | 83 | 2.347 | 0.940 | 7.3 |
| 5000 | 3.37 | 85 | 2.348 | 0.940 | 7.4 |

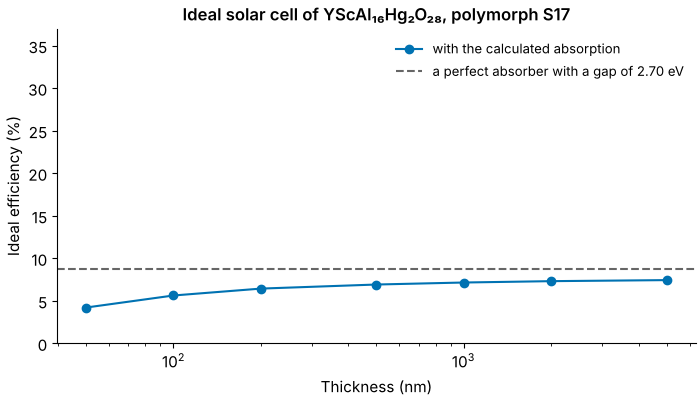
An ideal solar cell's efficiency against the film's thickness, with two passes of the light and a perfect absorber's dark current.

#### Error bars

Each value was found again from the coarser mesh's spectrum, and with the gap raised by its own error bar. Its error bar is the root of the sum of the two changes' squares. That covers the sampling of the Brillouin zone alone. The last column has each value with r²SCAN+rVV10's own gap, and so shows how much it hangs on the functional. Neither covers excitons, local fields or the lattice's motion.

|  | Finer mesh | Coarser mesh | Gap raised by its error bar | ± | With no shift |
| --- | --- | --- | --- | --- | --- |
| Mean electronic permittivity after the shift | 3.340 | 3.336 | 3.336 | 0.006 | 3.552 |
| Least principal permittivity | 3.134 | 3.134 | 3.131 | 0.003 | 3.290 |
| Greatest principal permittivity | 3.687 | 3.672 | 3.682 | 0.016 | 4.003 |
| Mean index at 589 nm | 1.9031 | 1.8983 | 1.9010 | 0.0052 | – |
| Birefringence at 589 nm without local fields | 0.2729 | 0.2589 | 0.2697 | 0.0144 | – |
| Abbe number | 7.8 | 9.0 | 8.1 | 1.2 | – |
| Energy at which absorption first reaches 1 per µm (eV) | 2.759 | 2.865 | 2.773 | 0.107 | 2.061 |
| Absorption 0.5 eV above the least direct gap (1/µm) | 8.69 | 9.01 | 8.73 | 0.32 | 6.71 |
| Absorption 1 eV above the least direct gap (1/µm) | 0.94 | 0.00 | 0.93 | 0.94 | 0.76 |
| Ideal solar efficiency of a 500 nm film (%) | 6.92 | 5.14 | 6.75 | 1.79 | 18.08 |
| Ideal solar efficiency of a 2 µm film (%) | 7.32 | 5.45 | 7.14 | 1.87 | 19.80 |
| Solar limit of a perfect absorber with the same gap (%) | 8.78 | 8.78 | 8.54 | 0.25 | 22.80 |
| Reflectance at 589 nm (%) | 9.68 | 9.61 | 9.65 | 0.08 | 16.11 |

The error bar of HSE06's gaps is the 0.0136 eV between its two meshes, and covers the mesh alone.

#### Limits

The least gap is 0.06 eV under the least direct one, and absorption between the two, which needs a phonon, is left out.

The shift rests on HSE06. Another hybrid can give another gap, which the error bars don't cover.

The exciton's radius is too small for the hydrogen model, so its binding is only a rough size.

Local fields differ between the axes, so they can change the birefringence by far more than its error bar here. A self-consistent response to a field includes them, and this spectrum doesn't.



Further known sources of error: the limited number of empty bands.

## Carrier masses of YScAl16Hg2O28 (S17)

The bands are VASP's, in r²SCAN, with a Hubbard U where the polymorph has one.

The values are those of state S17, which stands for the polymorph.

### The bands

The cell, in Å, is the one relaxed in r²SCAN+rVV10, with 48 atoms. Tensors below are in its Cartesian frame, directions in square brackets are the nearest short multiples of its vectors, within 8°, and k-points are fractions of its reciprocal vectors.

```
    7.2695    -0.0024    -0.0108
   -1.0890     7.3367    -0.0007
   -1.6286    -1.1210     9.3174
```

The density was found in r²SCAN without spin–orbit coupling, in VASP, with plane waves to 500 eV on a 4×4×3 mesh. rVV10, which serves the forces, is left out.

VASP printed these iterations, with the energy, its change and the residuals:

```
       N       E                     dE             d eps       ncg     rms          rms(c)
DAV:   1    -0.558150114185E+03   -0.55815E+03   -0.10626E+01 13616   0.150E+01    0.597E+00
DAV:   2    -0.558048859907E+03    0.10125E+00   -0.65971E-01 17120   0.487E+00    0.507E+00
DAV:   3    -0.558037566546E+03    0.11293E-01   -0.15435E-01 16656   0.167E+00    0.251E+00
DAV:   4    -0.558036518380E+03    0.10482E-02   -0.34514E-02 17480   0.107E+00    0.652E-01
DAV:   5    -0.558035355360E+03    0.11630E-02   -0.63774E-03 16392   0.407E-01    0.231E-01
DAV:   6    -0.558035368302E+03   -0.12942E-04   -0.75206E-04 13352   0.150E-01    0.183E-01
DAV:   7    -0.558035334556E+03    0.33746E-04   -0.95162E-05  7856   0.721E-02    0.361E-02
DAV:   8    -0.558035333941E+03    0.61526E-06   -0.33411E-05  6768   0.618E-02
   1 F= -.55803533E+03 E0= -.55803533E+03  d E =-.204589E-91
```

Transport needs the bands' slopes within a few kT of each edge, which a uniform mesh smooths over where a valley is narrow. So the levels were found on a 6×6×6 mesh, and its spacing was then halved, up to three times, wherever a band bends sharply near an edge. That gave 310 distinct k-points, 112 of them on the uniform mesh. 3 valence and 1 conduction bands come within 1.2 eV of the edges, and BoltzTraP2 fitted each by a Fourier series that reaches 103 Å in real space. The density, the levels and the fit took 6363 s on 16 CPUs (AMD EPYC).

These are the levels in eV that VASP returned at the 160 k-points that come nearest to either edge, with the nearest first. V1 is the highest valence level and C1 the lowest conduction level.

| k | V3 | V2 | V1 | C1 |
| --- | --- | --- | --- | --- |
| (0.5, 0, 0) | 4.9641 | 5.1750 | 6.0140 | 8.1325 |
| (0.5, 0.5, 0.5) | 4.9704 | 5.1461 | 6.1354 | 8.2033 |
| (0.5, 0.417, 0.5) | 4.9697 | 5.1473 | 6.1340 | 8.2020 |
| (0.417, 0.417, 0.5) | 4.9654 | 5.1437 | 6.1330 | 8.2298 |
| (0.5, 0, 0.083) | 4.9649 | 5.1739 | 6.0211 | 8.1356 |
| (0.417, 0.333, 0.5) | 4.9637 | 5.1421 | 6.1313 | 8.2245 |
| (0.417, 0.5, 0.5) | 4.9662 | 5.1483 | 6.1310 | 8.2331 |
| (0.5, 0.083, 0) | 4.9641 | 5.1732 | 6.0150 | 8.1375 |
| (0.5, 0.333, 0.5) | 4.9677 | 5.1502 | 6.1299 | 8.1980 |
| (0.5, 0.5, 0.417) | 4.9708 | 5.1445 | 6.1294 | 8.2028 |
| (0.5, 0.083, −0.083) | 4.9635 | 5.1738 | 6.0235 | 8.1394 |
| (0.5, 0.417, −0.417) | 4.9696 | 5.1479 | 6.1285 | 8.2006 |
| (0.5, 0.417, 0.417) | 4.9708 | 5.1440 | 6.1272 | 8.2020 |
| (0.417, 0.417, −0.417) | 4.9658 | 5.1457 | 6.1271 | 8.2298 |
| (0.417, 0.25, 0.5) | 4.9619 | 5.1432 | 6.1267 | 8.2183 |
| (0.5, 0.083, 0.083) | 4.9666 | 5.1704 | 6.0208 | 8.1414 |
| (0.417, 0.417, 0.417) | 4.9659 | 5.1395 | 6.1266 | 8.2287 |
| (0.417, −0.417, 0.5) | 4.9657 | 5.1550 | 6.1257 | 8.2339 |
| (0.417, 0.333, −0.417) | 4.9634 | 5.1455 | 6.1253 | 8.2240 |
| (0.417, 0.333, 0.417) | 4.9650 | 5.1378 | 6.1251 | 8.2231 |
| (0.5, 0.333, −0.417) | 4.9670 | 5.1528 | 6.1250 | 8.1957 |
| (0.417, 0.5, 0.417) | 4.9661 | 5.1451 | 6.1248 | 8.2317 |
| (0.417, 0.5, −0.417) | 4.9673 | 5.1484 | 6.1248 | 8.2338 |
| (0.5, 0.25, 0.5) | 4.9654 | 5.1532 | 6.1246 | 8.1921 |
| (0.5, 0, 0.167) | 4.9660 | 5.1705 | 6.0401 | 8.1441 |
| (0.5, 0.333, 0.417) | 4.9699 | 5.1460 | 6.1224 | 8.1983 |
| (0.333, 0.333, 0.5) | 4.9521 | 5.1407 | 6.1222 | 8.3059 |
| (0.5, 0.083, −0.167) | 4.9637 | 5.1720 | 6.0436 | 8.1467 |
| (0.417, 0.25, 0.417) | 4.9637 | 5.1398 | 6.1210 | 8.2159 |
| (0.417, 0.167, 0.5) | 4.9605 | 5.1463 | 6.1200 | 8.2127 |
| (0.417, −0.417, 0.417) | 4.9652 | 5.1538 | 6.1200 | 8.2315 |
| (0.5, 0.25, −0.417) | 4.9639 | 5.1571 | 6.1200 | 8.1888 |
| (0.417, 0.25, −0.417) | 4.9612 | 5.1471 | 6.1199 | 8.2175 |
| (0.5, 0.167, 0.5) | 4.9638 | 5.1549 | 6.1196 | 8.1856 |
| (0.333, 0.5, 0.5) | 4.9547 | 5.1536 | 6.1193 | 8.3157 |
| (0.417, −0.417, −0.417) | 4.9674 | 5.1534 | 6.1186 | 8.2353 |
| (0.417, −0.333, 0.5) | 4.9640 | 5.1622 | 6.1182 | 8.2319 |
| (0.5, 0.083, 0.167) | 4.9692 | 5.1659 | 6.0389 | 8.1499 |
| (0.5, 0.167, 0) | 4.9637 | 5.1670 | 6.0183 | 8.1504 |
| (0.5, 0.167, −0.083) | 4.9626 | 5.1692 | 6.0276 | 8.1513 |
| (0.5, 0.25, 0.417) | 4.9688 | 5.1493 | 6.1165 | 8.1921 |
| (0.5, 0.083, 0.5) | 4.9629 | 5.1551 | 6.1161 | 8.1803 |
| (0.417, 0.167, 0.417) | 4.9617 | 5.1448 | 6.1152 | 8.2089 |
| (0.5, 0.167, −0.417) | 4.9618 | 5.1590 | 6.1149 | 8.1817 |
| (0.5, 0, 0.5) | 4.9627 | 5.1550 | 6.1148 | 8.1783 |
| (0.5, 0.167, 0.083) | 4.9674 | 5.1629 | 6.0233 | 8.1544 |
| (0.417, −0.333, 0.417) | 4.9630 | 5.1631 | 6.1133 | 8.2283 |
| (0.417, 0.083, 0.5) | 4.9596 | 5.1514 | 6.1127 | 8.2097 |
| (0.5, 0, 0.25) | 4.9660 | 5.1656 | 6.0656 | 8.1555 |
| (0.5, 0.5, 0.333) | 4.9714 | 5.1404 | 6.1124 | 8.2014 |
| (0.417, 0.167, −0.417) | 4.9603 | 5.1499 | 6.1119 | 8.2121 |
| (0.5, 0.417, −0.333) | 4.9699 | 5.1458 | 6.1119 | 8.1983 |
| (0.5, 0.167, −0.167) | 4.9630 | 5.1692 | 6.0484 | 8.1567 |
| (0.5, 0.167, 0.417) | 4.9674 | 5.1522 | 6.1113 | 8.1848 |
| (0.5, 0.083, −0.25) | 4.9632 | 5.1681 | 6.0694 | 8.1571 |
| (0.5, 0.083, −0.417) | 4.9617 | 5.1583 | 6.1107 | 8.1765 |
| (0.417, −0.25, 0.5) | 4.9617 | 5.1676 | 6.1105 | 8.2275 |
| (0.417, 0.417, −0.333) | 4.9671 | 5.1447 | 6.1103 | 8.2288 |
| (0.417, −0.333, −0.417) | 4.9667 | 5.1594 | 6.1097 | 8.2341 |
| (0.5, 0.417, 0.333) | 4.9720 | 5.1389 | 6.1097 | 8.2007 |
| (0.417, 0.417, 0.333) | 4.9659 | 5.1343 | 6.1094 | 8.2268 |
| (0.417, 0.083, 0.417) | 4.9591 | 5.1518 | 6.1090 | 8.2044 |
| (0.5, 0.333, −0.333) | 4.9672 | 5.1534 | 6.1086 | 8.1918 |
| (0.417, 0.333, −0.333) | 4.9643 | 5.1469 | 6.1084 | 8.2217 |
| (0.5, 0.083, 0.417) | 4.9656 | 5.1545 | 6.1084 | 8.1785 |
| (0.5, 0, 0.417) | 4.9633 | 5.1564 | 6.1083 | 8.1752 |
| (0.417, 0.333, 0.333) | 4.9658 | 5.1338 | 6.1079 | 8.2201 |
| (0.417, 0.5, 0.333) | 4.9657 | 5.1403 | 6.1076 | 8.2300 |
| (0.417, 0.5, −0.333) | 4.9692 | 5.1454 | 6.1076 | 8.2337 |
| (0.5, 0.083, 0.25) | 4.9700 | 5.1609 | 6.0643 | 8.1609 |
| (0.333, 0.167, 0.5) | 4.9504 | 5.1455 | 6.1067 | 8.2966 |
| (0.417, 0, 0.5) | 4.9593 | 5.1583 | 6.1066 | 8.2105 |
| (0.417, −0.25, 0.417) | 4.9598 | 5.1701 | 6.1066 | 8.2224 |
| (0.5, 0.167, 0.167) | 4.9715 | 5.1581 | 6.0411 | 8.1620 |
| (0.417, −0.167, 0.5) | 4.9600 | 5.1687 | 6.1050 | 8.2213 |
| (0.5, 0.333, 0.333) | 4.9722 | 5.1413 | 6.1041 | 8.1963 |
| (0.417, 0, 0.417) | 4.9568 | 5.1603 | 6.1039 | 8.2040 |
| (0.417, 0.25, 0.333) | 4.9650 | 5.1382 | 6.1039 | 8.2110 |
| (0.5, 0.25, −0.333) | 4.9640 | 5.1601 | 6.1038 | 8.1831 |
| (0.417, −0.083, 0.5) | 4.9592 | 5.1650 | 6.1036 | 8.2149 |
| (0.5, 0.167, −0.25) | 4.9627 | 5.1671 | 6.0744 | 8.1650 |
| (0.417, 0.083, −0.417) | 4.9614 | 5.1537 | 6.1028 | 8.2099 |
| (0.417, −0.417, 0.333) | 4.9646 | 5.1506 | 6.1026 | 8.2290 |
| (0.417, 0.25, −0.333) | 4.9619 | 5.1506 | 6.1022 | 8.2138 |
| (0.417, −0.167, 0.417) | 4.9570 | 5.1721 | 6.1021 | 8.2149 |
| (0.5, 0.25, 0) | 4.9621 | 5.1562 | 6.0239 | 8.1668 |
| (0.417, −0.083, 0.417) | 4.9559 | 5.1681 | 6.1012 | 8.2080 |
| (0.5, 0, 0.333) | 4.9647 | 5.1604 | 6.0905 | 8.1669 |
| (0.5, 0.25, −0.083) | 4.9618 | 5.1598 | 6.0332 | 8.1670 |
| (0.417, −0.417, −0.333) | 4.9700 | 5.1492 | 6.1004 | 8.2356 |
| (0.333, −0.333, 0.5) | 4.9543 | 5.1742 | 6.1002 | 8.3177 |
| (0.417, −0.25, −0.417) | 4.9658 | 5.1641 | 6.1002 | 8.2301 |
| (0.5, 0.083, −0.333) | 4.9621 | 5.1632 | 6.0938 | 8.1680 |
| (0.333, 0.333, 0.333) | 4.9512 | 5.1349 | 6.0996 | 8.3007 |
| (0.417, 0, 0.083) | 4.9608 | 5.1744 | 6.0083 | 8.1690 |
| (0.5, 0.167, −0.333) | 4.9619 | 5.1635 | 6.0986 | 8.1742 |
| (0.417, 0.167, 0.333) | 4.9626 | 5.1455 | 6.0984 | 8.2017 |
| (0.417, 0, 0) | 4.9654 | 5.1755 | 5.9951 | 8.1701 |
| (0.5, 0.25, 0.083) | 4.9664 | 5.1517 | 6.0290 | 8.1701 |
| (0.417, 0.083, 0.083) | 4.9598 | 5.1667 | 6.0177 | 8.1704 |
| (0.5, 0.25, −0.167) | 4.9635 | 5.1615 | 6.0539 | 8.1705 |
| (0.5, 0.25, 0.333) | 4.9723 | 5.1464 | 6.0975 | 8.1887 |
| (0.417, 0.083, 0) | 4.9625 | 5.1690 | 6.0066 | 8.1706 |
| (0.5, 0.167, 0.25) | 4.9730 | 5.1540 | 6.0664 | 8.1712 |
| (0.5, 0.083, 0.333) | 4.9685 | 5.1567 | 6.0896 | 8.1714 |
| (0.333, 0.333, −0.333) | 4.9549 | 5.1449 | 6.0959 | 8.3073 |
| (0.417, −0.333, 0.333) | 4.9626 | 5.1623 | 6.0959 | 8.2241 |
| (0.333, 0.5, −0.333) | 4.9605 | 5.1530 | 6.0953 | 8.3193 |
| (0.417, 0, −0.417) | 4.9632 | 5.1587 | 6.0951 | 8.2117 |
| (0.333, 0.5, 0.333) | 4.9529 | 5.1449 | 6.0945 | 8.3130 |
| (0.417, 0, 0.167) | 4.9580 | 5.1719 | 6.0330 | 8.1736 |
| (0.417, −0.167, −0.417) | 4.9653 | 5.1659 | 6.0933 | 8.2239 |
| (0.417, 0.167, −0.333) | 4.9617 | 5.1544 | 6.0928 | 8.2074 |
| (0.417, 0.083, 0.333) | 4.9591 | 5.1546 | 6.0927 | 8.1952 |
| (0.417, 0.083, 0.167) | 4.9589 | 5.1630 | 6.0403 | 8.1756 |
| (0.5, 0.167, 0.333) | 4.9712 | 5.1519 | 6.0921 | 8.1796 |
| (0.417, 0.083, −0.083) | 4.9658 | 5.1693 | 6.0105 | 8.1760 |
| (0.5, 0.25, 0.167) | 4.9714 | 5.1476 | 6.0468 | 8.1760 |
| (0.5, 0.25, −0.25) | 4.9643 | 5.1616 | 6.0798 | 8.1764 |
| (0.417, −0.083, 0.083) | 4.9620 | 5.1788 | 6.0022 | 8.1765 |
| (0.417, −0.083, −0.417) | 4.9646 | 5.1636 | 6.0914 | 8.2171 |
| (0.417, 0, −0.083) | 4.9701 | 5.1743 | 5.9977 | 8.1767 |
| (0.167, 0.5, 0.5) | 4.9254 | 5.1636 | 6.0897 | 8.5555 |
| (0.417, −0.333, −0.333) | 4.9703 | 5.1550 | 6.0896 | 8.2341 |
| (0.417, −0.25, 0.333) | 4.9597 | 5.1715 | 6.0895 | 8.2161 |
| (0.417, −0.083, 0) | 4.9675 | 5.1780 | 5.9880 | 8.1786 |
| (0.5, 0.5, 0.25) | 4.9702 | 5.1352 | 6.0886 | 8.1995 |
| (0.417, 0.167, 0) | 4.9603 | 5.1599 | 6.0183 | 8.1799 |
| (0.417, −0.083, 0.167) | 4.9584 | 5.1778 | 6.0283 | 8.1799 |
| (0.5, 0.417, −0.25) | 4.9687 | 5.1422 | 6.0881 | 8.1957 |
| (0.417, 0, 0.333) | 4.9560 | 5.1641 | 6.0878 | 8.1938 |
| (0.417, 0.167, 0.083) | 4.9594 | 5.1567 | 6.0272 | 8.1805 |
| (0.167, 0.333, 0.5) | 4.9245 | 5.1526 | 6.0874 | 8.5476 |
| (0.333, 0.167, 0.333) | 4.9470 | 5.1466 | 6.0868 | 8.2836 |
| (0.417, 0.417, −0.25) | 4.9680 | 5.1413 | 6.0867 | 8.2270 |
| (0.5, 0.333, −0.083) | 4.9603 | 5.1468 | 6.0392 | 8.1816 |
| (0.5, 0.333, 0) | 4.9594 | 5.1429 | 6.0306 | 8.1818 |
| (0.417, −0.167, 0.333) | 4.9567 | 5.1750 | 6.0855 | 8.2065 |
| (0.5, 0.417, 0.25) | 4.9714 | 5.1338 | 6.0855 | 8.1983 |
| (0.417, 0, 0.25) | 4.9565 | 5.1683 | 6.0621 | 8.1827 |
| (0.5, 0.25, 0.25) | 4.9737 | 5.1456 | 6.0721 | 8.1828 |
| (0.333, 0, 0.5) | 4.9502 | 5.1669 | 6.0852 | 8.2987 |
| (0.417, 0.417, 0.25) | 4.9636 | 5.1300 | 6.0852 | 8.2246 |
| (0.417, −0.083, 0.333) | 4.9551 | 5.1719 | 6.0850 | 8.1981 |
| (0.5, 0.333, −0.25) | 4.9667 | 5.1523 | 6.0847 | 8.1875 |
| (0.417, 0.333, −0.25) | 4.9652 | 5.1461 | 6.0846 | 8.2182 |
| (0.5, 0.333, −0.167) | 4.9640 | 5.1500 | 6.0593 | 8.1838 |
| (0.417, 0.167, −0.083) | 4.9626 | 5.1616 | 6.0237 | 8.1838 |
| (0.5, 0.333, 0.083) | 4.9637 | 5.1392 | 6.0363 | 8.1841 |
| (0.417, 0.333, 0.25) | 4.9642 | 5.1317 | 6.0837 | 8.2162 |
| (0.417, 0.5, −0.25) | 4.9702 | 5.1403 | 6.0836 | 8.2327 |
| (0.417, 0.083, 0.25) | 4.9590 | 5.1587 | 6.0677 | 8.1847 |
| (0.417, 0.5, 0.25) | 4.9630 | 5.1354 | 6.0832 | 8.2283 |
| (0.417, 0.083, −0.167) | 4.9675 | 5.1672 | 6.0281 | 8.1852 |
| (0.417, 0.167, 0.167) | 4.9604 | 5.1525 | 6.0477 | 8.1853 |
| (0.417, −0.083, −0.083) | 4.9734 | 5.1755 | 5.9903 | 8.1856 |
| (0.333, −0.167, 0.5) | 4.9510 | 5.1831 | 6.0817 | 8.3100 |
| (0.417, 0.083, −0.333) | 4.9640 | 5.1580 | 6.0816 | 8.2048 |
| (0.417, 0, −0.167) | 4.9725 | 5.1710 | 6.0155 | 8.1870 |
| (0.417, −0.083, 0.25) | 4.9561 | 5.1754 | 6.0585 | 8.1878 |

BoltzTraP2 returned 6.1353 eV for the valence band's top and 8.1327 eV for the conduction band's bottom. Their difference is a gap of 1.997 eV, against 2.005 eV in the run that relaxed the cell, which had rVV10 and other settings. A semilocal gap is too narrow, and a hybrid functional widens it by mixing in exact exchange. In separate runs in our DFT code, the dielectric-dependent hybrid of r²SCAN made this state's gap 1.873 eV wider than r²SCAN did, so for transport the two sides were moved that much further apart. That matters only for carriers that heat excites across it, and leaves the masses as they are.

A series can swing between its points, so 40 further k-points beside the edges were calculated and kept out of the fit:

| k | V1 calculated | V1 fitted | C1 calculated | C1 fitted |
| --- | --- | --- | --- | --- |
| (0.338, 0.322, 0.493) | 6.1225 | 6.1225 | 8.2990 | 8.2990 |
| (0.307, 0.325, −0.481) | 6.1165 | 6.1165 | 8.3401 | 8.3401 |
| (0.317, 0.365, 0.453) | 6.1189 | 6.1189 | 8.3276 | 8.3277 |
| (0.265, 0.392, −0.462) | 6.1093 | 6.1094 | 8.4052 | 8.4053 |
| (0.338, 0.488, 0.493) | 6.1209 | 6.1209 | 8.3092 | 8.3091 |
| (0.307, 0.491, −0.481) | 6.1151 | 6.1151 | 8.3500 | 8.3500 |
| (0.317, −0.468, 0.453) | 6.1114 | 6.1114 | 8.3365 | 8.3365 |
| (0.265, −0.441, −0.462) | 6.0995 | 6.0995 | 8.4132 | 8.4133 |
| (−0.495, −0.012, −0.007) | 6.0141 | 6.0141 | 8.1327 | 8.1327 |
| (0.474, −0.009, 0.019) | 6.0125 | 6.0126 | 8.1363 | 8.1363 |
| (0.484, 0.032, −0.047) | 6.0162 | 6.0162 | 8.1356 | 8.1356 |
| (0.432, 0.059, 0.038) | 6.0109 | 6.0109 | 8.1572 | 8.1572 |
| (−0.495, −0.012, 0.159) | 6.0380 | 6.0380 | 8.1435 | 8.1435 |
| (0.474, −0.009, 0.185) | 6.0470 | 6.0470 | 8.1478 | 8.1478 |
| (0.484, 0.032, 0.12) | 6.0290 | 6.0290 | 8.1400 | 8.1400 |
| (0.432, 0.059, 0.205) | 6.0526 | 6.0527 | 8.1681 | 8.1681 |
| (−0.495, 0.155, −0.007) | 6.0170 | 6.0170 | 8.1487 | 8.1486 |
| (0.474, 0.158, 0.019) | 6.0212 | 6.0212 | 8.1506 | 8.1506 |
| (0.484, 0.199, −0.047) | 6.0261 | 6.0261 | 8.1566 | 8.1566 |
| (0.432, 0.226, 0.038) | 6.0282 | 6.0282 | 8.1799 | 8.1798 |
| (−0.495, 0.155, 0.159) | 6.0375 | 6.0375 | 8.1601 | 8.1601 |
| (0.474, 0.158, 0.185) | 6.0509 | 6.0509 | 8.1623 | 8.1623 |
| (0.484, 0.199, 0.12) | 6.0349 | 6.0348 | 8.1623 | 8.1623 |
| (0.432, 0.226, 0.205) | 6.0638 | 6.0639 | 8.1885 | 8.1886 |
| (−0.495, 0.155, 0.493) | 6.1183 | 6.1183 | 8.1852 | 8.1852 |
| (0.474, 0.158, −0.481) | 6.1206 | 6.1206 | 8.1864 | 8.1865 |
| (0.484, 0.199, 0.453) | 6.1200 | 6.1200 | 8.1883 | 8.1882 |
| (0.432, 0.226, −0.462) | 6.1242 | 6.1241 | 8.2070 | 8.2070 |
| (−0.495, 0.155, −0.174) | 6.0494 | 6.0494 | 8.1557 | 8.1557 |
| (0.474, 0.158, −0.148) | 6.0433 | 6.0433 | 8.1570 | 8.1570 |
| (0.484, 0.199, −0.214) | 6.0659 | 6.0659 | 8.1669 | 8.1669 |
| (0.432, 0.226, −0.129) | 6.0426 | 6.0426 | 8.1848 | 8.1848 |
| (−0.495, 0.322, 0.493) | 6.1286 | 6.1286 | 8.1978 | 8.1977 |
| (0.474, 0.325, −0.481) | 6.1310 | 6.1310 | 8.1990 | 8.1990 |
| (0.484, 0.365, 0.453) | 6.1301 | 6.1301 | 8.2005 | 8.2005 |
| (0.432, 0.392, −0.462) | 6.1325 | 6.1325 | 8.2190 | 8.2190 |
| (−0.495, 0.488, 0.493) | 6.1353 | 6.1353 | 8.2034 | 8.2034 |
| (0.474, 0.491, −0.481) | 6.1348 | 6.1348 | 8.2062 | 8.2062 |
| (0.484, −0.468, 0.453) | 6.1329 | 6.1329 | 8.2040 | 8.2040 |
| (0.432, −0.441, −0.462) | 6.1279 | 6.1279 | 8.2245 | 8.2245 |

Over all the bands, weighted by how near each level is to its edge, the root mean square miss is 0.0 meV. The series doesn't overshoot the calculated edges.

### Valleys and band edges

A valley is a minimum of a band's distance from the gap. Minima with a barrier of under 15 meV between them count as one valley, which is placed at a point of symmetry if it holds one, and its depth is that of its lowest point. These lie within 0.3 eV of their edge. Copies are those that symmetry makes, less any that are joined in that way, and more copies or bands hold more carriers at the same energy.

| Carriers | k | Depth (eV) | Copies | Bands |
| --- | --- | --- | --- | --- |
| holes | (0.5, 0.5, 0.5) | 0.000 | 1 | 1 |
| electrons | (0.5, 0, 0) | 0.000 | 1 | 1 |

The highest valence band is 0.39 eV wide among the calculated points, and the lowest conduction band 0.59 eV.

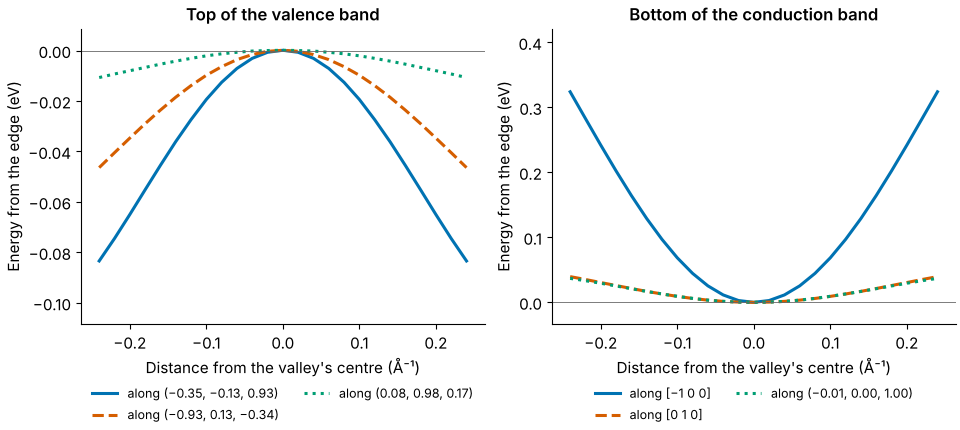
The interpolated bands of YScAl16Hg2O28 (S17) near each edge, in r²SCAN, along the three principal axes of that side's conductivity. Thick lines are the band at the edge, and thin ones any of the next three that come into view. The two panels have their own scales.

The band at the holes' edge, in eV from that edge, through k = (0.5, 0.5, 0.5):

| Distance (Å⁻¹) | Along (−0.35, −0.13, 0.93) | Along (−0.93, 0.13, −0.34) | Along (0.08, 0.98, 0.17) |
| --- | --- | --- | --- |
| −0.24 | −0.0834 | −0.0464 | −0.0107 |
| −0.22 | −0.0745 | −0.0405 | −0.0093 |
| −0.20 | −0.0650 | −0.0347 | −0.0080 |
| −0.18 | −0.0552 | −0.0290 | −0.0067 |
| −0.16 | −0.0455 | −0.0236 | −0.0054 |
| −0.14 | −0.0361 | −0.0185 | −0.0042 |
| −0.12 | −0.0274 | −0.0139 | −0.0031 |
| −0.10 | −0.0194 | −0.0098 | −0.0021 |
| −0.08 | −0.0126 | −0.0064 | −0.0013 |
| −0.06 | −0.0071 | −0.0036 | −0.0007 |
| −0.04 | −0.0031 | −0.0016 | −0.0002 |
| −0.02 | −0.0007 | −0.0003 | 0.0000 |
| 0.00 | 0.0001 | 0.0001 | 0.0001 |
| 0.02 | −0.0007 | −0.0003 | 0.0000 |
| 0.04 | −0.0031 | −0.0016 | −0.0002 |
| 0.06 | −0.0071 | −0.0036 | −0.0007 |
| 0.08 | −0.0126 | −0.0064 | −0.0013 |
| 0.10 | −0.0194 | −0.0098 | −0.0021 |
| 0.12 | −0.0274 | −0.0139 | −0.0031 |
| 0.14 | −0.0361 | −0.0185 | −0.0042 |
| 0.16 | −0.0455 | −0.0236 | −0.0054 |
| 0.18 | −0.0552 | −0.0290 | −0.0067 |
| 0.20 | −0.0650 | −0.0347 | −0.0080 |
| 0.22 | −0.0745 | −0.0405 | −0.0093 |
| 0.24 | −0.0834 | −0.0464 | −0.0107 |

Its rise is its mean move away from the gap at ±0.04 Å⁻¹, and a parabola has m/mₑ = 3.81 eV Å² × k² over that rise. These masses are the fitted series' at this one point, and the next section's average over all the warm carriers.

| Along | Rise (meV) | Mass (mₑ) |
| --- | --- | --- |
| (−0.35, −0.13, 0.93) | 3.20 | 1.9 |
| (−0.93, 0.13, −0.34) | 1.70 | 3.6 |
| (0.08, 0.98, 0.17) | 0.30 | 20 |

The band at the electrons' edge, in eV from that edge, through k = (0.5, 0, 0):

| Distance (Å⁻¹) | Along [−1 0 0] | Along [0 1 0] | Along (−0.01, 0.00, 1.00) |
| --- | --- | --- | --- |
| −0.24 | 0.3240 | 0.0394 | 0.0367 |
| −0.22 | 0.2828 | 0.0350 | 0.0331 |
| −0.20 | 0.2419 | 0.0303 | 0.0292 |
| −0.18 | 0.2022 | 0.0257 | 0.0250 |
| −0.16 | 0.1643 | 0.0211 | 0.0208 |
| −0.14 | 0.1289 | 0.0167 | 0.0166 |
| −0.12 | 0.0968 | 0.0127 | 0.0127 |
| −0.10 | 0.0684 | 0.0090 | 0.0091 |
| −0.08 | 0.0444 | 0.0058 | 0.0059 |
| −0.06 | 0.0252 | 0.0032 | 0.0032 |
| −0.04 | 0.0112 | 0.0013 | 0.0013 |
| −0.02 | 0.0026 | 0.0002 | 0.0001 |
| 0.00 | −0.0002 | −0.0002 | −0.0002 |
| 0.02 | 0.0026 | 0.0002 | 0.0001 |
| 0.04 | 0.0112 | 0.0013 | 0.0013 |
| 0.06 | 0.0252 | 0.0032 | 0.0032 |
| 0.08 | 0.0444 | 0.0058 | 0.0059 |
| 0.10 | 0.0684 | 0.0090 | 0.0091 |
| 0.12 | 0.0968 | 0.0127 | 0.0127 |
| 0.14 | 0.1289 | 0.0167 | 0.0166 |
| 0.16 | 0.1643 | 0.0211 | 0.0208 |
| 0.18 | 0.2022 | 0.0257 | 0.0250 |
| 0.20 | 0.2419 | 0.0303 | 0.0292 |
| 0.22 | 0.2828 | 0.0350 | 0.0331 |
| 0.24 | 0.3240 | 0.0394 | 0.0367 |

Its rises and masses are found in the same way.

| Along | Rise (meV) | Mass (mₑ) |
| --- | --- | --- |
| [−1 0 0] | 11.40 | 0.53 |
| [0 1 0] | 1.50 | 4.1 |
| (−0.01, 0.00, 1.00) | 1.50 | 4.1 |

### Effective masses

The mass that counts for conduction averages over every valley and band that the carriers occupy. With one time τ between collisions, σ = ne²τ/m, so the calculated σ/τ and n give the tensor 1/m without any knowledge of τ.

For holes at 300 K, BoltzTraP2 returned these densities and conductivities, with σ/τ in 10¹⁶ S/(m s):

| Fermi level into the band (eV) | Holes per cm³ | xx | xy | xz | yy | yz | zz |
| --- | --- | --- | --- | --- | --- | --- | --- |
| −0.260 | 1.40×10¹⁶ | 0.0088 | 0.0001 | −0.0037 | 0.0024 | −0.0022 | 0.0167 |
| −0.240 | 3.03×10¹⁶ | 0.0190 | 0.0002 | −0.0080 | 0.0053 | −0.0047 | 0.0363 |
| −0.220 | 6.57×10¹⁶ | 0.0411 | 0.0004 | −0.0173 | 0.0114 | −0.0102 | 0.0787 |
| −0.200 | 1.42×10¹⁷ | 0.0892 | 0.0009 | −0.0374 | 0.0247 | −0.0222 | 0.1705 |
| −0.180 | 3.09×10¹⁷ | 0.1932 | 0.0020 | −0.0811 | 0.0536 | −0.0481 | 0.3696 |
| −0.160 | 6.69×10¹⁷ | 0.4186 | 0.0043 | −0.1757 | 0.1162 | −0.1042 | 0.8007 |
| −0.140 | 1.45×10¹⁸ | 0.9064 | 0.0094 | −0.3804 | 0.2516 | −0.2257 | 1.7339 |
| −0.120 | 3.13×10¹⁸ | 1.9602 | 0.0207 | −0.8227 | 0.5442 | −0.4883 | 3.7504 |
| −0.100 | 6.76×10¹⁸ | 4.2280 | 0.0462 | −1.7746 | 1.1745 | −1.0537 | 8.0918 |
| −0.080 | 1.45×10¹⁹ | 9.0679 | 0.1060 | −3.8065 | 2.5221 | −2.2624 | 17.3670 |
| −0.060 | 3.09×10¹⁹ | 19.2196 | 0.2548 | −8.0702 | 5.3600 | −4.8066 | 36.8650 |
| −0.040 | 6.45×10¹⁹ | 39.7831 | 0.6516 | −16.7123 | 11.1589 | −9.9967 | 76.5454 |

Between those rows, the 1.0×10¹⁷ holes per cm³ of a net doping of 10¹⁷ have this σ/τ, in the same unit:

```
    0.062607     0.000644    -0.026274
    0.000644     0.017373    -0.015588
   -0.026274    -0.015588     0.119749
```

Dividing by ne²/mₑ = 0.2818, also in that unit, gives 1/m in 1/mₑ:

```
    0.22217     0.00228    -0.09324
    0.00228     0.06165    -0.05532
   -0.09324    -0.05532     0.42495
```

Its principal masses are 2.1 along (−0.35, −0.13, 0.93), 5.3 along (0.93, −0.13, 0.34) and 19 along (0.08, 0.98, 0.17). The conductivity mass of grains side by side is their harmonic mean, 4.23 mₑ. The Fermi level lies 0.209 eV from the edge, inside the gap, where one parabolic band of free electrons would hold 7.69×10¹⁵ per cm³. The density-of-states mass is therefore (1.00×10¹⁷/7.69×10¹⁵)^(2/3) = 5.53 mₑ.

With four different tenths of the k-points left out of the fit, though never the two at the edges, the conductivity mass is 4.233, 4.232, 4.233 and 4.231. Its largest change, 0.0019 mₑ, is taken as the error from the sampling.

For electrons at 300 K, BoltzTraP2 returned these densities and conductivities, with σ/τ in 10¹⁶ S/(m s):

| Fermi level into the band (eV) | Electrons per cm³ | xx | xy | xz | yy | yz | zz |
| --- | --- | --- | --- | --- | --- | --- | --- |
| −0.240 | 1.11×10¹⁶ | 0.0523 | 0.0007 | 0.0007 | 0.0025 | 0.0000 | 0.0020 |
| −0.220 | 2.41×10¹⁶ | 0.1133 | 0.0015 | 0.0015 | 0.0055 | 0.0000 | 0.0044 |
| −0.200 | 5.22×10¹⁶ | 0.2457 | 0.0033 | 0.0032 | 0.0119 | 0.0000 | 0.0096 |
| −0.180 | 1.13×10¹⁷ | 0.5324 | 0.0072 | 0.0068 | 0.0259 | 0.0001 | 0.0208 |
| −0.160 | 2.45×10¹⁷ | 1.1538 | 0.0157 | 0.0148 | 0.0561 | 0.0002 | 0.0450 |
| −0.140 | 5.31×10¹⁷ | 2.4991 | 0.0339 | 0.0320 | 0.1214 | 0.0003 | 0.0974 |
| −0.120 | 1.15×10¹⁸ | 5.4087 | 0.0733 | 0.0692 | 0.2625 | 0.0007 | 0.2105 |
| −0.100 | 2.49×10¹⁸ | 11.6846 | 0.1580 | 0.1489 | 0.5655 | 0.0016 | 0.4533 |
| −0.080 | 5.35×10¹⁸ | 25.1460 | 0.3382 | 0.3181 | 1.2101 | 0.0033 | 0.9684 |
| −0.060 | 1.14×10¹⁹ | 53.6827 | 0.7145 | 0.6687 | 2.5524 | 0.0066 | 2.0353 |
| −0.040 | 2.41×10¹⁹ | 112.7710 | 1.4684 | 1.3603 | 5.2301 | 0.0123 | 4.1403 |
| −0.020 | 4.92×10¹⁹ | 229.8700 | 2.8657 | 2.6026 | 10.1513 | 0.0192 | 7.9224 |
| 0.000 | 9.59×10¹⁹ | 445.6840 | 5.1270 | 4.4941 | 17.9979 | 0.0191 | 13.6927 |

Between those rows, the 1.0×10¹⁷ electrons per cm³ of a net doping of 10¹⁷ have this σ/τ, in the same unit:

```
    0.4703     0.0064     0.0060
    0.0064     0.0229     0.0001
    0.0060     0.0001     0.0184
```

Dividing by ne²/mₑ = 0.2818, also in that unit, gives 1/m in 1/mₑ:

```
    1.669     0.023     0.021
    0.023     0.081     0.000
    0.021     0.000     0.065
```

Its principal masses are 0.60 along [1 0 0], 12 along [0 1 0] and 15 along (−0.01, 0.00, 1.00). The conductivity mass of grains side by side is their harmonic mean, 1.65 mₑ. The Fermi level lies 0.183 eV from the edge, inside the gap, where one parabolic band of free electrons would hold 2.10×10¹⁶ per cm³. The density-of-states mass is therefore (1.00×10¹⁷/2.10×10¹⁶)^(2/3) = 2.83 mₑ.

With four different tenths of the k-points left out of the fit, though never the two at the edges, the conductivity mass is 1.653, 1.653, 1.653 and 1.653. Its largest change, 2.3×10⁻⁴ mₑ, is taken as the error from the sampling. BoltzTraP2's four fits and sums, for both carriers, took 13 s on 4 CPUs (Intel Xeon @ 2.80GHz).

Hotter carriers reach further from the edge, where a band is no longer a parabola and other valleys begin:

| Carriers | T (K) | Lightest | Middle | Heaviest | Conductivity mass | Density-of-states mass |
| --- | --- | --- | --- | --- | --- | --- |
| holes | 300 | 2.14 | 5.31 | 19.0 | 4.23 | 5.53 |
| holes | 600 | 2.86 | 7.16 | 19.5 | 5.55 | 5.01 |
| holes | 900 | 3.64 | 8.95 | 21.1 | 6.91 | 4.43 |
| electrons | 300 | 0.599 | 12.4 | 15.4 | 1.65 | 2.83 |
| electrons | 600 | 0.646 | 27.0 | over 30 | 1.86 | 2.81 |
| electrons | 900 | 0.695 | over 30 | over 30 | 2.03 | 2.58 |

### The undoped crystal

A band holds carriers as N = 2(m kT/2πħ²)^(3/2) levels at its edge would, with m the density-of-states mass above. Heat then excites nᵢ = √(N_c N_v) exp(−E_g/2kT) of each kind. The gap is 1.997 + 1.873 = 3.870 eV, with the correction from the dielectric-dependent hybrid of r²SCAN, and is kept at its value for atoms at rest. Hybrids differ in how much exact exchange they mix in, and so in the gap. In the calculation of this polymorph's optics, HSE06 widens it by 2.702 − 2.002 = 0.700 eV. That would multiply nᵢ at 300 K by exp((1.873 − 0.700) eV/2kT), which is about 7.1×10⁹, and shows how uncertain nᵢ is.

| T (K) | N_c (per cm³) | N_v (per cm³) | E_g/2kT | nᵢ (per cm³) | Fermi level above the valence top (eV) |
| --- | --- | --- | --- | --- | --- |
| 300 | 1.20×10²⁰ | 3.26×10²⁰ | 74.86 | 6.10×10⁻¹³ | 1.948 |
| 600 | 3.35×10²⁰ | 7.96×10²⁰ | 37.43 | 28700 | 1.958 |
| 900 | 5.39×10²⁰ | 1.21×10²¹ | 24.95 | 1.18×10¹⁰ | 1.967 |

### Limits

A mass's error bar is its largest change when a tenth of the k-points is left out of the fit. That covers the sampling alone, and not the functional or the model. Along [0 1 0] and (−0.01, 0.00, 1.00) the electrons' mass is over 3, so their motion that way would be by hopping, and band transport's values along it aren't to be believed. No Boltzmann mobility is given for holes. The holes' conductivity mass is over 3 electron masses, so they would go only about an atomic spacing between collisions, and band transport doesn't describe them. No Boltzmann mobility is given for electrons. It would need the static permittivity and the elastic constants of this cell from DFT. Whether the crystal can be doped is a question for its defects.

## Thermoelectric transport in YScAl16Hg2O28 (S17)

The bands are VASP's, in r²SCAN, with a Hubbard U where the polymorph has one.

The values are those of state S17, which stands for the polymorph. The bands, and any rates of scattering, are those of the calculation of the carriers.

### From the bands alone

The Seebeck coefficient S is the mean entropy that a carrier takes with it, over its charge. It depends on how the time between collisions changes with energy, and not on its size, so with few carriers, all of one kind, the bands nearly settle it. Rigid bands are filled to each doping. Two simple models show how much it hangs on the scattering: one time for all carriers, and a rate in proportion to the density of states, as sound waves give. σ/τ is the conductivity for each second of that one time. A mean S is tr(σS)/tr σ, in which each direction counts by its conductivity, so off-diagonal terms can put it outside the three entries shown. The second model's rate can turn the sign of S, which is that model's doing and no prediction. Where heat excites about as many carriers as the doping gives, electrons and holes cancel in S, which then hangs on the gap and on the ratio of their times.

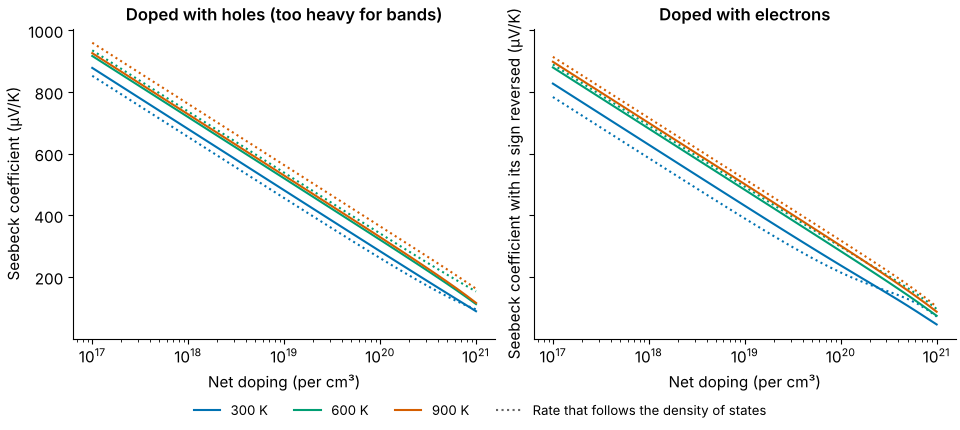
The Seebeck coefficient of YScAl16Hg2O28 (S17) from its bands alone, for grains side by side. Solid lines give every carrier the same time between collisions, and dotted ones a rate of scattering in proportion to the density of states. Where the carriers are too heavy for bands, the values are only formal.

With holes, which are too heavy for band transport, so that these are formal values, BoltzTraP2's sums give the following, with S in μV/K:

| T (K) | Net doping per cm³ | Fermi level into the band (eV) | S xx | S yy | S zz | Mean S | Mean S in the second model | σ/τ (S/(m s)) |
| --- | --- | --- | --- | --- | --- | --- | --- | --- |
| 300 | 10¹⁷ | −0.209 | +873 | +901 | +881 | +878 | +853 | 6.66×10¹⁴ |
| 300 | 3×10¹⁷ | −0.181 | +778 | +806 | +786 | +784 | +758 | 2.00×10¹⁵ |
| 300 | 10¹⁸ | −0.150 | +674 | +703 | +682 | +680 | +654 | 6.66×10¹⁵ |
| 300 | 3×10¹⁸ | −0.121 | +580 | +608 | +588 | +585 | +560 | 2.00×10¹⁶ |
| 300 | 10¹⁹ | −0.090 | +476 | +505 | +484 | +482 | +456 | 6.65×10¹⁶ |
| 300 | 3×10¹⁹ | −0.061 | +381 | +410 | +389 | +387 | +362 | 1.99×10¹⁷ |
| 300 | 10²⁰ | −0.028 | +278 | +308 | +286 | +284 | +262 | 6.54×10¹⁷ |
| 300 | 3×10²⁰ | +0.007 | +184 | +217 | +192 | +190 | +174 | 1.89×10¹⁸ |
| 300 | 10²¹ | +0.059 | +85 | +121 | +89 | +89 | +95 | 5.47×10¹⁸ |
| 600 | 10¹⁷ | −0.464 | +913 | +948 | +917 | +917 | +935 | 5.07×10¹⁴ |
| 600 | 3×10¹⁷ | −0.408 | +818 | +853 | +822 | +822 | +841 | 1.52×10¹⁵ |
| 600 | 10¹⁸ | −0.345 | +714 | +750 | +718 | +719 | +737 | 5.07×10¹⁵ |
| 600 | 3×10¹⁸ | −0.288 | +620 | +655 | +624 | +624 | +642 | 1.52×10¹⁶ |
| 600 | 10¹⁹ | −0.226 | +516 | +551 | +520 | +520 | +539 | 5.07×10¹⁶ |
| 600 | 3×10¹⁹ | −0.169 | +421 | +456 | +425 | +425 | +444 | 1.52×10¹⁷ |
| 600 | 10²⁰ | −0.105 | +317 | +352 | +321 | +321 | +341 | 4.99×10¹⁷ |
| 600 | 3×10²⁰ | −0.042 | +220 | +256 | +224 | +224 | +249 | 1.45×10¹⁸ |
| 600 | 10²¹ | +0.041 | +109 | +146 | +111 | +112 | +153 | 4.24×10¹⁸ |
| 900 | 10¹⁷ | −0.729 | +923 | +953 | +925 | +926 | +960 | 4.08×10¹⁴ |
| 900 | 3×10¹⁷ | −0.644 | +828 | +858 | +830 | +831 | +865 | 1.22×10¹⁵ |
| 900 | 10¹⁸ | −0.551 | +724 | +755 | +727 | +728 | +762 | 4.08×10¹⁵ |
| 900 | 3×10¹⁸ | −0.466 | +630 | +660 | +632 | +633 | +667 | 1.22×10¹⁶ |
| 900 | 10¹⁹ | −0.372 | +526 | +556 | +528 | +529 | +563 | 4.07×10¹⁶ |
| 900 | 3×10¹⁹ | −0.286 | +431 | +461 | +433 | +434 | +468 | 1.22×10¹⁷ |
| 900 | 10²⁰ | −0.191 | +326 | +356 | +328 | +329 | +365 | 4.01×10¹⁷ |
| 900 | 3×10²⁰ | −0.099 | +229 | +259 | +230 | +232 | +269 | 1.16×10¹⁸ |
| 900 | 10²¹ | +0.018 | +113 | +144 | +114 | +116 | +162 | 3.40×10¹⁸ |

With four different tenths of the k-points left out of the fit, the mean S at 300 K and 10¹⁹ holes per cm³ is +481.5, +481.5, +481.5 and +481.5.

With electrons, BoltzTraP2's sums give the following, with S in μV/K:

| T (K) | Net doping per cm³ | Fermi level into the band (eV) | S xx | S yy | S zz | Mean S | Mean S in the second model | σ/τ (S/(m s)) |
| --- | --- | --- | --- | --- | --- | --- | --- | --- |
| 300 | 10¹⁷ | −0.183 | −835 | −750 | −736 | −827 | −784 | 1.71×10¹⁵ |
| 300 | 3×10¹⁷ | −0.155 | −741 | −655 | −641 | −733 | −689 | 5.11×10¹⁵ |
| 300 | 10¹⁸ | −0.124 | −637 | −552 | −537 | −629 | −586 | 1.70×10¹⁶ |
| 300 | 3×10¹⁸ | −0.095 | −543 | −457 | −443 | −534 | −492 | 5.11×10¹⁶ |
| 300 | 10¹⁹ | −0.064 | −439 | −353 | −339 | −431 | −390 | 1.70×10¹⁷ |
| 300 | 3×10¹⁹ | −0.034 | −346 | −259 | −244 | −338 | −301 | 5.07×10¹⁷ |
| 300 | 10²⁰ | +0.001 | −245 | −155 | −140 | −238 | −215 | 1.66×10¹⁸ |
| 300 | 3×10²⁰ | +0.041 | −154 | −57 | −43 | −149 | −155 | 4.76×10¹⁸ |
| 300 | 10²¹ | +0.125 | −48 | +48 | +48 | −46 | −72 | 1.41×10¹⁹ |
| 600 | 10¹⁷ | −0.420 | −884 | −795 | −787 | −880 | −889 | 1.51×10¹⁵ |
| 600 | 3×10¹⁷ | −0.363 | −789 | −701 | −693 | −785 | −795 | 4.54×10¹⁵ |
| 600 | 10¹⁸ | −0.300 | −685 | −597 | −589 | −681 | −691 | 1.51×10¹⁶ |
| 600 | 3×10¹⁸ | −0.244 | −591 | −502 | −494 | −587 | −596 | 4.54×10¹⁶ |
| 600 | 10¹⁹ | −0.181 | −487 | −398 | −390 | −483 | −493 | 1.51×10¹⁷ |
| 600 | 3×10¹⁹ | −0.123 | −392 | −303 | −295 | −388 | −399 | 4.52×10¹⁷ |
| 600 | 10²⁰ | −0.057 | −288 | −197 | −190 | −284 | −298 | 1.49×10¹⁸ |
| 600 | 3×10²⁰ | +0.012 | −190 | −96 | −90 | −187 | −208 | 4.37×10¹⁸ |
| 600 | 10²¹ | +0.128 | −76 | +28 | +20 | −74 | −96 | 1.32×10¹⁹ |
| 900 | 10¹⁷ | −0.666 | −901 | −817 | −816 | −898 | −914 | 1.39×10¹⁵ |
| 900 | 3×10¹⁷ | −0.581 | −806 | −723 | −721 | −803 | −820 | 4.17×10¹⁵ |
| 900 | 10¹⁸ | −0.488 | −702 | −619 | −618 | −700 | −716 | 1.39×10¹⁶ |
| 900 | 3×10¹⁸ | −0.402 | −607 | −524 | −523 | −605 | −621 | 4.16×10¹⁶ |
| 900 | 10¹⁹ | −0.309 | −504 | −420 | −419 | −501 | −517 | 1.39×10¹⁷ |
| 900 | 3×10¹⁹ | −0.222 | −409 | −325 | −324 | −406 | −423 | 4.15×10¹⁷ |
| 900 | 10²⁰ | −0.124 | −304 | −219 | −219 | −301 | −319 | 1.37×10¹⁸ |
| 900 | 3×10²⁰ | −0.026 | −206 | −118 | −120 | −204 | −222 | 4.02×10¹⁸ |
| 900 | 10²¹ | +0.124 | −89 | +8 | −17 | −88 | −104 | 1.21×10¹⁹ |

With four different tenths of the k-points left out of the fit, the mean S at 300 K and 10¹⁹ electrons per cm³ is −431.2, −431.2, −431.2 and −431.3.

### Limits

The error bar on a Seebeck coefficient from the bands alone is its largest change when a tenth of the k-points is left out of the fit. That covers the sampling alone, and not the functional or the model. Along [0 1 0] and (−0.01, 0.00, 1.00) the electrons' mass is over 3, so their motion that way would be by hopping, and band transport's values along it aren't to be believed. No power factor is given for holes. The holes' conductivity mass is over 3 electron masses, so they would go only about an atomic spacing between collisions, and band transport doesn't describe them. No power factor is given for electrons. It would need the static permittivity and the elastic constants of this cell from DFT. The holes are so heavy that they may hop, and the Seebeck coefficient of a band then doesn't apply. The bands are taken as rigid, and as they are at 0 K. Whether the crystal can be doped so far, or survives these temperatures, isn't decided here.
